# Simulated properties of Mn2Si3S9O, polymorph F3 (part 3 of 3)

The nominal charges in Mn2Si3S9O are Mn +4, Si +4, S -2 and O -2. A structure search gave the polymorphs and their orderings their names. “The learned potential” is the interatomic potential of that search. PET-MAD and PET-OMat are open learned potentials, and are named wherever they're used. These logs supplement a report on the compound, whose other calculations supply the inputs that aren't derived here.

## Optical properties of Mn2Si3S9O in polymorph F3

Values are for ordering F3-1 (P1) alone. It stands for 100% of this polymorph's weight at 300 K, which includes any orderings that have no DFT of their own.

#### Set-up

The cell has 60 atoms, and these vectors in Å, which fix the axes x, y and z and all fractional coordinates: a₁ = (9.6280, -0.0106, -0.0171); a₂ = (1.6867, 11.5503, -0.0126); a₃ = (4.0681, 2.5798, 12.3519). The ground state is that of r²SCAN+rVV10 in VASP, at 600 eV on a 2×2×2 mesh, with 408 valence electrons. A Hubbard U − J of 1.8 eV on the d shell of Mn is added, as calculated in VASP for this composition, chosen within the range tried to match HSE06's moment, and the structure is kept as it was relaxed, without a U and with the relaxation's own spins. The spins are in the lowest collinear order that was found for a cell of 60 atoms, with opposed sublattices.

```
       N       E                     dE             d eps       ncg     rms          rms(c)
DAV:   1     0.630897033988E+04    0.63090E+04   -0.17796E+05  9570   0.165E+03
DAV:   2     0.819111289338E+03   -0.54899E+04   -0.52429E+04 13635   0.866E+02
DAV:   3    -0.454834381767E+03   -0.12739E+04   -0.11836E+04 16965   0.466E+02
DAV:   4    -0.681711857278E+03   -0.22688E+03   -0.21689E+03 17280   0.272E+02
DAV:   5    -0.713353115727E+03   -0.31641E+02   -0.30487E+02 17280   0.114E+02
DAV:   6    -0.719424364678E+03   -0.60712E+01   -0.58216E+01 17280   0.333E+01    0.589E+01
DAV:   7    -0.581180648985E+03    0.13824E+03   -0.27271E+02 16080   0.114E+02    0.325E+01
DAV:   8    -0.585340291619E+03   -0.41596E+01   -0.33909E+01 16560   0.356E+01    0.235E+01
DAV:   9    -0.586084510168E+03   -0.74422E+00   -0.15521E+01 16575   0.243E+01    0.120E+01
DAV:  10    -0.586724890307E+03   -0.64038E+00   -0.74716E+00 15585   0.174E+01    0.571E+00
DAV:  11    -0.586839945297E+03   -0.11505E+00   -0.95367E-01 16470   0.972E+00    0.264E+00
DAV:  12    -0.586784936328E+03    0.55009E-01   -0.63135E-01 16305   0.422E+00    0.114E+00
DAV:  13    -0.586796937339E+03   -0.12001E-01   -0.14251E-01 15195   0.246E+00    0.676E-01
DAV:  14    -0.586797501887E+03   -0.56455E-03   -0.21912E-02 16875   0.893E-01    0.332E-01
DAV:  15    -0.586798128258E+03   -0.62637E-03   -0.16384E-02 16305   0.691E-01    0.174E-01
DAV:  16    -0.586798138026E+03   -0.97679E-05   -0.22009E-03 15945   0.308E-01    0.112E-01
DAV:  17    -0.586798305114E+03   -0.16709E-03   -0.19727E-03 15525   0.202E-01    0.652E-02
DAV:  18    -0.586798231904E+03    0.73210E-04   -0.44550E-04 14580   0.165E-01    0.299E-02
DAV:  19    -0.586798267974E+03   -0.36070E-04   -0.35205E-04 13500   0.953E-02    0.263E-02
DAV:  20    -0.586798261379E+03    0.65948E-05   -0.29148E-05  8910   0.527E-02
   1 F= -.58679826E+03 E0= -.58679826E+03  d E =-.161559E-17  mag=     0.0000
```

Its density was then held while many empty bands were found on other meshes. ε₂ is the sum of the squared dipoles of all the vertical transitions at each energy, broadened by Gaussians of 0.1 eV, since tetrahedra need too much memory in so large a cell. This treats electrons and holes as independent, so it has no excitons, no local fields and no transitions that need a phonon. These are the optical run's main settings.

```
ENCUT = 600
NBANDS = 581
ISMEAR = 0
SIGMA = 0.1
ISPIN = 2
LDAU = True
LDAUL = -1 -1 -1 2
LDAUU = 0.0 0.0 0.0 1.8
METAGGA = R2SCAN
LUSE_VDW = True
BPARAM = 11.95
CPARAM = 0.0093
ICHARG = 11
LOPTICS = True
OMEGAMAX = 120
NEDOS = 12001
CSHIFT = 1e-06
```

#### Convergence

On the 1×1×1 mesh VASP's real part begins with the static tensor:

```
  frequency dependent      REAL DIELECTRIC FUNCTION (independent particle, no local field effects) density-density
     E(ev)        X           Y           Z
    0.000000    4.944023    4.880672    4.851462
```

On the 2×2×2 mesh VASP's real part begins with the static tensor:

```
  frequency dependent      REAL DIELECTRIC FUNCTION (independent particle, no local field effects) density-density
     E(ev)        X           Y           Z
    0.000000    4.966400    4.787744    4.816109
```

| Mesh | Distinct points | Bands | Complete to (eV) | Least direct gap (eV) | ε₁(0) along x | Along y | Along z | Mean |
| --- | --- | --- | --- | --- | --- | --- | --- | --- |
| 1×1×1 | 1 | 600 | 21.86 | 2.590 | 4.943 | 4.880 | 4.851 | 4.892 |
| 2×2×2 | 8 | 600 | 21.74 | 2.557 | 4.966 | 4.787 | 4.816 | 4.856 |

A run is complete up to its top band's lowest level, measured from the valence top. VASP rounds the number of bands up to suit its processors, so two meshes can have unlike numbers. The finer mesh is the one used from here on. As a check, the static limit was also summed directly from the dipoles at the mesh's points, as ε = 1 + (8π e²/V) Σ w r²/ΔE, where r² is the squared dipole as a mean over x, y and z, with e² = 14.400 eV Å, V = 1374.87 Å³ and w each point's weight with its spins. That gives 4.856, against 4.857 from VASP. Up to 19 eV, where both runs are complete, this sum is 4.842 on the coarser mesh and 4.807 on the finer. The table shows how this sum and the oscillator strengths build up with the transitions' energy.

| Up to (eV) | ε₁(0) so far | Electrons' worth of strength |
| --- | --- | --- |
| 3 | 1.014 | 0.11 |
| 4 | 1.215 | 2.74 |
| 5 | 1.701 | 12.77 |
| 6 | 2.266 | 29.88 |
| 7 | 2.830 | 53.65 |
| 8 | 3.378 | 84.36 |
| 9 | 3.834 | 117.11 |
| 10 | 4.157 | 145.97 |
| 12 | 4.522 | 189.04 |
| 14 | 4.677 | 214.63 |
| 16 | 4.751 | 231.12 |
| 18 | 4.793 | 243.01 |
| 20 | 4.818 | 252.00 |
| 22 | 4.834 | 258.82 |
| 24 | 4.842 | 263.28 |
| 26 | 4.846 | 265.69 |
| 28 | 4.848 | 266.70 |
| 30 | 4.848 | 267.24 |
| all | 4.856 | 286.87 |

A complete set of bands would give about the cell's 408 electrons, so 121 are missing, all in transitions above 21.74 eV. One electron's strength at the energy ΔE adds (4π e² ħ²/mV)/ΔE² = 1.00 eV²/ΔE² to the static permittivity. So the permittivity here is too low, by at most 121 × 1.00/21.74² = 0.26, and by less as far as those transitions lie higher.

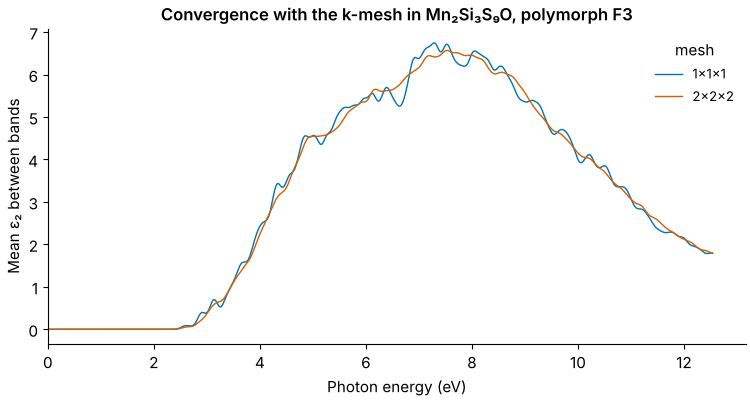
The mean ε₂ of transitions between bands on each k-mesh, as calculated, with no shift and no further smoothing.

#### The gap

The band edges were sought on the finer mesh and in a further run at the held density, at Γ and at the points where the band edges lay without a U. These are VASP's levels in eV round the gap, where the edges and the least direct gap lie.

```
 spin component 2
 k-point     7 :       0.0000    0.5000    0.5000
  band No.  band energies     occupation
    203       2.4858      1.00000
    204       2.8029      1.00000
    205       5.4534      0.00000
    206       5.7332      0.00000
 spin component 1
 k-point     8 :       0.5000    0.5000    0.5000
  band No.  band energies     occupation
    203       2.4959      1.00000
    204       2.5524      1.00000
    205       5.2674      0.00000
    206       5.4239      0.00000
 spin component 2
 k-point     1 :       0.0000    0.0000    0.5000
  band No.  band energies     occupation
    203       2.4733      1.00000
    204       2.7957      1.00000
    205       5.3529      0.00000
    206       5.5808      0.00000
```

So r²SCAN+rVV10+U has the valence top at (0, 0.5, 0.5), spin 2 and the conduction bottom at (0.5, 0.5, 0.5), spin 1, and its gap is 5.2674 − 2.8029 = 2.465 eV. The least direct gap is 2.557 eV, at (0, 0, 0.5), spin 2.

A semilocal functional tends to make gaps too narrow, so the levels were calculated again in the hybrid HSE06, with no U. A gap needs fewer k-points than a spectrum does. It was run at 500 eV on a 2×2×1 mesh, with the points where the band edges lay without a U added at no weight where the mesh lacks them. r²SCAN+U was run first with the same settings and no rVV10, to give the starting orbitals and a gap to compare with.

```
 spin component 1
 k-point     1 :       0.0000    0.0000    0.0000
  band No.  band energies     occupation
    203       2.5018      1.00000
    204       2.6027      1.00000
    205       5.3258      0.00000
    206       5.5184      0.00000
 k-point     2 :       0.5000    0.0000    0.0000
  band No.  band energies     occupation
    203       2.4982      1.00000
    204       2.5489      1.00000
    205       5.4035      0.00000
    206       5.6129      0.00000
 k-point     3 :       0.0000    0.5000    0.0000
  band No.  band energies     occupation
    203       2.5280      1.00000
    204       2.5740      1.00000
    205       5.4466      0.00000
    206       5.7029      0.00000
 k-point     4 :       0.5000    0.5000    0.0000
  band No.  band energies     occupation
    203       2.4925      1.00000
    204       2.5347      1.00000
    205       5.3105      0.00000
    206       5.4470      0.00000
 k-point     5 :       0.3333    0.5000    0.5000
  band No.  band energies     occupation
    203       2.4867      1.00000
    204       2.5405      1.00000
    205       5.3303      0.00000
    206       5.5109      0.00000
 spin component 2
 k-point     1 :       0.0000    0.0000    0.0000
  band No.  band energies     occupation
    203       2.5015      1.00000
    204       2.7477      1.00000
    205       5.3567      0.00000
    206       5.6317      0.00000
 k-point     2 :       0.5000    0.0000    0.0000
  band No.  band energies     occupation
    203       2.4130      1.00000
    204       2.7361      1.00000
    205       5.4578      0.00000
    206       5.6158      0.00000
 k-point     3 :       0.0000    0.5000    0.0000
  band No.  band energies     occupation
    203       2.5279      1.00000
    204       2.7568      1.00000
    205       5.5104      0.00000
    206       5.7335      0.00000
 k-point     4 :       0.5000    0.5000    0.0000
  band No.  band energies     occupation
    203       2.4028      1.00000
    204       2.7581      1.00000
    205       5.3730      0.00000
    206       5.4505      0.00000
 k-point     5 :       0.3333    0.5000    0.5000
  band No.  band energies     occupation
    203       2.4576      1.00000
    204       2.7752      1.00000
    205       5.3985      0.00000
    206       5.5076      0.00000
```

Its gap is 5.3105 − 2.7752 = 2.535 eV, and its least direct gap among these few points 2.609 eV. The hybrid then took these settings and cycles.

```
ENCUT = 500
NBANDS = 270
ISPIN = 2
GGA = PE
LHFCALC = True
HFSCREEN = 0.20787
PRECFOCK = Fast
```

```
       N       E                     dE             d eps       ncg     rms          rms(c)
DAV:   1    -0.457057447099E+03   -0.45706E+03   -0.56205E+00  9300   0.131E+01    0.315E+00
DAV:   2    -0.457128727983E+03   -0.71281E-01   -0.52659E-01  9360   0.304E+00    0.310E+00
DAV:   3    -0.457131028827E+03   -0.23008E-02   -0.47356E-02 10500   0.174E+00    0.273E+00
DAV:   4    -0.457129170763E+03    0.18581E-02   -0.16912E-03  5400   0.370E-01    0.207E+00
DAV:   5    -0.457128121563E+03    0.10492E-02   -0.28894E-03  5550   0.302E-01    0.156E+00
DAV:   6    -0.457127693090E+03    0.42847E-03   -0.11487E-03  4050   0.230E-01    0.118E+00
DAV:   7    -0.457127527216E+03    0.16587E-03   -0.93375E-04  3660   0.346E-01
   1 F= -.45712753E+03 E0= -.45712753E+03  d E =-.223592E-32  mag=     0.0000
```

These are its levels at every point that was run.

```
 spin component 1
 k-point     1 :       0.0000    0.0000    0.0000
  band No.  band energies     occupation
    203       2.0250      1.00000
    204       2.1322      1.00000
    205       5.6906      0.00000
    206       5.8168      0.00000
 k-point     2 :       0.5000    0.0000    0.0000
  band No.  band energies     occupation
    203       2.0159      1.00000
    204       2.0756      1.00000
    205       5.7777      0.00000
    206       5.9589      0.00000
 k-point     3 :       0.0000    0.5000    0.0000
  band No.  band energies     occupation
    203       2.0526      1.00000
    204       2.1055      1.00000
    205       5.8191      0.00000
    206       6.0496      0.00000
 k-point     4 :       0.5000    0.5000    0.0000
  band No.  band energies     occupation
    203       2.0098      1.00000
    204       2.0656      1.00000
    205       5.6765      0.00000
    206       5.8111      0.00000
 k-point     5 :       0.3333    0.5000    0.5000
  band No.  band energies     occupation
    203       2.0067      1.00000
    204       2.0737      1.00000
    205       5.6885      0.00000
    206       5.8675      0.00000
 spin component 2
 k-point     1 :       0.0000    0.0000    0.0000
  band No.  band energies     occupation
    203       2.0263      1.00000
    204       2.2865      1.00000
    205       5.7473      0.00000
    206       6.0201      0.00000
 k-point     2 :       0.5000    0.0000    0.0000
  band No.  band energies     occupation
    203       1.9301      1.00000
    204       2.2714      1.00000
    205       5.8455      0.00000
    206       5.9766      0.00000
 k-point     3 :       0.0000    0.5000    0.0000
  band No.  band energies     occupation
    203       2.0545      1.00000
    204       2.2961      1.00000
    205       5.9046      0.00000
    206       6.1012      0.00000
 k-point     4 :       0.5000    0.5000    0.0000
  band No.  band energies     occupation
    203       1.9218      1.00000
    204       2.2931      1.00000
    205       5.7557      0.00000
    206       5.8221      0.00000
 k-point     5 :       0.3333    0.5000    0.5000
  band No.  band energies     occupation
    203       1.9757      1.00000
    204       2.3126      1.00000
    205       5.7782      0.00000
    206       5.8807      0.00000
```

The valence top lies at (0.333, 0.5, 0.5) in spin 2 and the conduction bottom at (0.5, 0.5, 0) in spin 1, so the gap is 5.6765 − 2.3126 = 3.364 eV. Among these points the least direct gap is 3.461 eV, at Γ. At the same settings the hybrid thus changes the gap by +0.829 eV. Those settings, with no rVV10, a lower cutoff and fewer points, take the gap from r²SCAN+rVV10+U's 2.465 to 2.535 eV, which no error bar here covers. Against the gap of the spectrum's own bands, HSE06's lies 3.3639 − 2.4645 = 0.8994 eV higher. Moving all their empty levels up by that puts their least direct gap at 2.557 + 0.899 = 3.46 eV.

These are the gaps within each spin, from the levels of those two runs.

| Spin | r²SCAN+U (eV) | HSE06 (eV) | Change |
| --- | --- | --- | --- |
| 1 | 2.707 | 3.544 | +0.837 |
| 2 | 2.582 | 3.435 | +0.853 |

For an error bar both were run again on a 1×1×1 mesh. First r²SCAN+U, then HSE06:

```
 spin component 2
 k-point     3 :       0.3333    0.5000    0.5000
  band No.  band energies     occupation
    203       2.4589      1.00000
    204       2.7729      1.00000
    205       5.3964      0.00000
    206       5.5060      0.00000
 spin component 1
 k-point     1 :       0.0000    0.0000    0.0000
  band No.  band energies     occupation
    203       2.5002      1.00000
    204       2.6030      1.00000
    205       5.3236      0.00000
    206       5.5172      0.00000
```

```
 spin component 2
 k-point     3 :       0.3333    0.5000    0.5000
  band No.  band energies     occupation
    203       1.9797      1.00000
    204       2.3144      1.00000
    205       5.7739      0.00000
    206       5.8748      0.00000
 spin component 1
 k-point     3 :       0.3333    0.5000    0.5000
  band No.  band energies     occupation
    203       2.0074      1.00000
    204       2.0769      1.00000
    205       5.6844      0.00000
    206       5.8623      0.00000
```

Here the gaps are 5.3236 − 2.7729 = 2.551 eV and 5.6844 − 2.3144 = 3.370 eV, so the hybrid's change is +0.819 eV. HSE06's gaps on the two meshes differ by |3.3639 − 3.3700| = 0.0061 eV.

r²SCAN+U was also run with spinors and spin–orbit coupling, self-consistently on a 2×1×1 mesh with the points where the band edges lay without a U added, and with the spins along z. These are the edges without the coupling, and then with it, where each level holds one electron.

```
 spin component 2
 k-point     4 :       0.3333    0.5000    0.5000
  band No.  band energies     occupation
    203       2.4569      1.00000
    204       2.7758      1.00000
    205       5.3983      0.00000
    206       5.5077      0.00000
 spin component 1
 k-point     1 :       0.0000    0.0000    0.0000
  band No.  band energies     occupation
    203       2.5018      1.00000
    204       2.6028      1.00000
    205       5.3260      0.00000
    206       5.5184      0.00000
```

```
 k-point     4 :       0.3333    0.5000    0.5000
  band No.  band energies     occupation
    405       2.4571      1.00000
    406       2.4870      1.00000
    407       2.5417      1.00000
    408       2.7758      1.00000
    409       5.3305      0.00000
    410       5.3989      0.00000
    411       5.5079      0.00000
    412       5.5106      0.00000
 k-point     1 :       0.0000    0.0000    0.0000
  band No.  band energies     occupation
    405       2.5000      1.00000
    406       2.5031      1.00000
    407       2.6028      1.00000
    408       2.7484      1.00000
    409       5.3267      0.00000
    410       5.3566      0.00000
    411       5.5182      0.00000
    412       5.6312      0.00000
```

The gap goes from 5.3260 − 2.7758 = 2.550 eV to 5.3267 − 2.7758 = 2.551 eV, a change of +0.001 eV. Added to HSE06's gap, that gives 3.36 eV. The spectrum below leaves the coupling out.

#### Which transitions are allowed

A transition's oscillator strength along an axis is f = ΔE |r|² / (ħ²/2m), with r the dipole between its two states, read from VASP's file WAVEDER. It is added up over degenerate levels, for one spin. ħ²/2m is 3.810 eV Å². Here and below, physical constants are CODATA's. V1 is the highest filled band and C1 the lowest empty one. Here a transition counts as allowed if f reaches 0.05 along some axis, as forbidden if it stays under 0.001, and as weak in between. These are the lowest at the points of the further run, among those from at most the 11 highest filled bands to at most the 7 lowest empty ones, with r²SCAN+rVV10+U's own energies.

At (0, 0, 0.5):

| ΔE (eV) | Spin | From | To | r² along x, y, z (Å²) | f along x | f along y | f along z | Kind |
| --- | --- | --- | --- | --- | --- | --- | --- | --- |
| 2.557 | 2 | V1 (S p 54% and Mn d 40%) | C1 (S p 68% and S s 20%) | 0.0240, 0.0499, 0.0269 | 0.0161 | 0.0335 | 0.0181 | weak |
| 2.785 | 2 | V1 (S p 54% and Mn d 40%) | C2 (S p 63% and S s 18%) | 0.0017, 0.0012, 0.0033 | 0.0012 | 0.0008 | 0.0024 | weak |
| 2.802 | 1 | V1 (S p 61% and Mn d 30%) | C1 (S p 52%, Mn d 20% and S s 17%) | 0.0001, 0.0981, 0.0048 | 0.0001 | 0.0721 | 0.0035 | allowed |
| 2.880 | 2 | V2 (S p 67% and Mn d 23%) | C1 (S p 68% and S s 20%) | 0.0032, 0.0019, 0.0011 | 0.0024 | 0.0015 | 0.0008 | weak |
| 2.891 | 1 | V2 (S p 52% and Mn d 43%) | C1 (S p 52%, Mn d 20% and S s 17%) | 0.0008, 0.0072, 0.0017 | 0.0006 | 0.0054 | 0.0013 | weak |
| 2.921 | 1 | V3 (S p 68% and Mn d 22%) | C1 (S p 52%, Mn d 20% and S s 17%) | 0.0129, 0.0094, 0.0034 | 0.0099 | 0.0072 | 0.0026 | weak |
| 2.937 | 2 | V3 (S p 68% and Mn d 23%) | C1 (S p 68% and S s 20%) | 0.0483, 0.0241, 0.0029 | 0.0372 | 0.0185 | 0.0023 | weak |
| 2.978 | 1 | V4 (S p 56% and Mn d 37%) | C1 (S p 52%, Mn d 20% and S s 17%) | 0.0038, 0.0071, 0.0042 | 0.0030 | 0.0056 | 0.0033 | weak |
| 2.983 | 1 | V1 (S p 61% and Mn d 30%) | C2 (Mn d 46%, S p 26% and Si s 12%) | 0.0036, 0.0041, 0.0007 | 0.0028 | 0.0032 | 0.0005 | weak |
| 2.988 | 1 | V5 (S p 65% and Mn d 23%) | C1 (S p 52%, Mn d 20% and S s 17%) | 0.0310, 0.0832, 0.0002 | 0.0243 | 0.0652 | 0.0002 | allowed |
| 3.013 | 1 | V6 (S p 49% and Mn d 46%) | C1 (S p 52%, Mn d 20% and S s 17%) | 0.0133, 0.0056, 0.0050 | 0.0105 | 0.0044 | 0.0040 | weak |
| 3.032 | 2 | V4 (S p 59% and Mn d 33%) | C1 (S p 68% and S s 20%) | 0.0083, 0.0829, 0.0230 | 0.0066 | 0.0659 | 0.0183 | allowed |

At (0, 0.5, 0):

| ΔE (eV) | Spin | From | To | r² along x, y, z (Å²) | f along x | f along y | f along z | Kind |
| --- | --- | --- | --- | --- | --- | --- | --- | --- |
| 2.738 | 2 | V1 (S p 50% and Mn d 44%) | C1 (S p 66% and S s 16%) | 0.0550, 0.0149, 0.0184 | 0.0395 | 0.0107 | 0.0132 | weak |
| 2.856 | 1 | V1 (S p 52% and Mn d 43%) | C1 (S p 54%, Mn d 21% and S s 15%) | 0.0171, 0.0011, 0.0011 | 0.0128 | 0.0008 | 0.0008 | weak |
| 2.902 | 1 | V2 (S p 55% and Mn d 40%) | C1 (S p 54%, Mn d 21% and S s 15%) | 0.0007, 0.0006, 0.0011 | 0.0005 | 0.0004 | 0.0009 | forbidden |
| 2.959 | 2 | V1 (S p 50% and Mn d 44%) | C2 (S p 58%, Mn d 16% and S s 15%) | 0.0160, 0.0000, 0.0025 | 0.0124 | 0.0000 | 0.0020 | weak |
| 2.966 | 2 | V2 (S p 61% and Mn d 32%) | C1 (S p 66% and S s 16%) | 0.0004, 0.0008, 0.0015 | 0.0003 | 0.0006 | 0.0011 | weak |
| 2.980 | 2 | V1 (S p 50% and Mn d 44%) | C3 (S p 56%, Mn d 17% and S s 14%) | 0.0204, 0.0016, 0.0137 | 0.0159 | 0.0013 | 0.0107 | weak |
| 3.005 | 1 | V3 (S p 62% and Mn d 29%) | C1 (S p 54%, Mn d 21% and S s 15%) | 0.0006, 0.0001, 0.0051 | 0.0005 | 0.0001 | 0.0040 | weak |
| 3.023 | 2 | V1 (S p 50% and Mn d 44%) | C4 (S p 55%, Mn d 20% and S s 14%) | 0.0832, 0.0013, 0.0173 | 0.0660 | 0.0010 | 0.0137 | allowed |
| 3.026 | 2 | V3 (S p 68% and Mn d 23%) | C1 (S p 66% and S s 16%) | 0.0472, 0.0082, 0.0165 | 0.0375 | 0.0065 | 0.0131 | weak |
| 3.089 | 1 | V4 (S p 67% and Mn d 23%) | C1 (S p 54%, Mn d 21% and S s 15%) | 0.0111, 0.0004, 0.0241 | 0.0090 | 0.0003 | 0.0196 | weak |
| 3.107 | 1 | V1 (S p 52% and Mn d 43%) | C2 (S p 50%, Mn d 24% and S s 13%) | 0.0008, 0.0036, 0.0000 | 0.0007 | 0.0030 | 0.0000 | weak |
| 3.111 | 1 | V5 (S p 60% and Mn d 29%) | C1 (S p 54%, Mn d 21% and S s 15%) | 0.0014, 0.0138, 0.0009 | 0.0012 | 0.0112 | 0.0008 | weak |

At (0.333, 0.5, 0.5):

| ΔE (eV) | Spin | From | To | r² along x, y, z (Å²) | f along x | f along y | f along z | Kind |
| --- | --- | --- | --- | --- | --- | --- | --- | --- |
| 2.603 | 2 | V1 (S p 53% and Mn d 40%) | C1 (S p 65% and S s 18%) | 0.0015, 0.0560, 0.0019 | 0.0010 | 0.0383 | 0.0013 | weak |
| 2.709 | 2 | V1 (S p 53% and Mn d 40%) | C2 (S p 63% and S s 19%) | 0.0309, 0.0120, 0.0203 | 0.0220 | 0.0085 | 0.0144 | weak |
| 2.769 | 1 | V1 (S p 53% and Mn d 42%) | C1 (S p 52%, Mn d 23% and S s 15%) | 0.0178, 0.0041, 0.0088 | 0.0129 | 0.0030 | 0.0064 | weak |
| 2.823 | 1 | V2 (S p 56% and Mn d 38%) | C1 (S p 52%, Mn d 23% and S s 15%) | 0.0030, 0.0005, 0.0280 | 0.0022 | 0.0004 | 0.0207 | weak |
| 2.896 | 1 | V3 (S p 56% and Mn d 34%) | C1 (S p 52%, Mn d 23% and S s 15%) | 0.0363, 0.0435, 0.0021 | 0.0276 | 0.0330 | 0.0016 | weak |
| 2.921 | 2 | V2 (S p 67% and Mn d 23%) | C1 (S p 65% and S s 18%) | 0.0239, 0.0310, 0.0138 | 0.0183 | 0.0238 | 0.0106 | weak |
| 2.947 | 1 | V1 (S p 53% and Mn d 42%) | C2 (S p 60%, S s 18% and Mn d 14%) | 0.0075, 0.0007, 0.0102 | 0.0058 | 0.0006 | 0.0079 | weak |
| 2.953 | 1 | V4 (S p 55% and Mn d 37%) | C1 (S p 52%, Mn d 23% and S s 15%) | 0.0177, 0.0251, 0.0033 | 0.0137 | 0.0194 | 0.0025 | weak |
| 2.956 | 2 | V3 (S p 66% and Mn d 25%) | C1 (S p 65% and S s 18%) | 0.0249, 0.0226, 0.0097 | 0.0193 | 0.0175 | 0.0075 | weak |
| 2.962 | 2 | V1 (S p 53% and Mn d 40%) | C3 (S p 58%, Mn d 16% and S s 15%) | 0.0034, 0.0028, 0.0012 | 0.0026 | 0.0022 | 0.0009 | weak |
| 2.992 | 1 | V5 (S p 69% and Mn d 18%) | C1 (S p 52%, Mn d 23% and S s 15%) | 0.0124, 0.0266, 0.0023 | 0.0098 | 0.0209 | 0.0018 | weak |
| 3.002 | 1 | V2 (S p 56% and Mn d 38%) | C2 (S p 60%, S s 18% and Mn d 14%) | 0.0157, 0.0011, 0.0209 | 0.0124 | 0.0008 | 0.0165 | weak |

At Γ:

| ΔE (eV) | Spin | From | To | r² along x, y, z (Å²) | f along x | f along y | f along z | Kind |
| --- | --- | --- | --- | --- | --- | --- | --- | --- |
| 2.590 | 2 | V1 (S p 50% and Mn d 43%) | C1 (S p 65% and S s 19%) | 0.0331, 0.0468, 0.0098 | 0.0225 | 0.0318 | 0.0067 | weak |
| 2.702 | 1 | V1 (S p 54% and Mn d 40%) | C1 (S p 54%, Mn d 18% and S s 17%) | 0.0187, 0.0419, 0.0026 | 0.0133 | 0.0297 | 0.0018 | weak |
| 2.804 | 1 | V2 (S p 55% and Mn d 40%) | C1 (S p 54%, Mn d 18% and S s 17%) | 0.0037, 0.0001, 0.0013 | 0.0027 | 0.0001 | 0.0009 | weak |
| 2.835 | 2 | V2 (S p 62% and Mn d 30%) | C1 (S p 65% and S s 19%) | 0.0023, 0.0010, 0.0017 | 0.0017 | 0.0007 | 0.0012 | weak |
| 2.865 | 2 | V1 (S p 50% and Mn d 43%) | C2 (S p 63% and S s 18%) | 0.0492, 0.0137, 0.0064 | 0.0370 | 0.0103 | 0.0048 | weak |
| 2.886 | 1 | V3 (S p 63% and Mn d 30%) | C1 (S p 54%, Mn d 18% and S s 17%) | 0.0671, 0.0902, 0.0023 | 0.0508 | 0.0683 | 0.0017 | allowed |
| 2.889 | 1 | V1 (S p 54% and Mn d 40%) | C2 (Mn d 44%, S p 28% and Si s 11%) | 0.0271, 0.0015, 0.0008 | 0.0206 | 0.0011 | 0.0006 | weak |
| 2.908 | 2 | V3 (S p 63% and Mn d 29%) | C1 (S p 65% and S s 19%) | 0.0556, 0.0008, 0.0281 | 0.0424 | 0.0006 | 0.0215 | weak |
| 2.914 | 1 | V4 (S p 68% and Mn d 21%) | C1 (S p 54%, Mn d 18% and S s 17%) | 0.0273, 0.0103, 0.0097 | 0.0209 | 0.0079 | 0.0074 | weak |
| 2.938 | 1 | V5 (S p 59% and Mn d 30%) | C1 (S p 54%, Mn d 18% and S s 17%) | 0.0006, 0.0124, 0.0001 | 0.0005 | 0.0096 | 0.0001 | weak |
| 2.957 | 2 | V4 (S p 74% and Mn d 12%) | C1 (S p 65% and S s 19%) | 0.0405, 0.0946, 0.0011 | 0.0314 | 0.0734 | 0.0009 | allowed |
| 2.991 | 1 | V2 (S p 55% and Mn d 40%) | C2 (Mn d 44%, S p 28% and Si s 11%) | 0.0016, 0.0007, 0.0000 | 0.0012 | 0.0005 | 0.0000 | weak |

The lowest transition, at (0, 0, 0.5), goes from S p 54% and Mn d 40% to S p 68% and S s 20%. It is weak, with f = 0.033 along y. The lowest allowed one at the points listed lies 0.245 eV higher, at (0, 0, 0.5).

#### The spectrum

These are rows of VASP's imaginary part, every 0.1 eV and then every 0.5, on the 2×2×2 mesh, from just under the gap, before any shift.

```
  frequency dependent IMAGINARY DIELECTRIC FUNCTION (independent particle, no local field effects) density-density
     E(ev)      X         Y         Z
    2.300000    0.000012    0.000033    0.000012
    2.400000    0.000953    0.002827    0.000800
    2.500000    0.012903    0.037738    0.009009
    2.600000    0.043556    0.088306    0.027070
    2.700000    0.065254    0.077356    0.048597
    2.800000    0.136953    0.115692    0.096838
    2.900000    0.276988    0.242746    0.150261
    3.000000    0.429288    0.420942    0.243416
    3.100000    0.670726    0.557661    0.381638
    3.200000    0.839247    0.573448    0.491292
    3.300000    0.993940    0.565731    0.542056
    3.400000    1.305671    0.676208    0.673262
    3.500000    1.505662    0.918426    0.900371
    3.600000    1.696750    1.108252    1.059649
    3.700000    1.893871    1.237264    1.241969
    3.800000    1.907144    1.426598    1.549448
    3.900000    2.136793    1.751638    1.860336
    4.000000    2.636757    2.050243    2.033183
    4.100000    3.048917    2.282986    2.218921
    4.200000    3.312786    2.625724    2.410288
    4.300000    3.499031    2.936175    2.713493
    4.400000    3.597593    3.035057    2.956811
    4.500000    3.793917    3.092430    3.108071
    4.600000    4.123268    3.409715    3.426257
    4.700000    4.365307    3.610043    3.825798
    4.800000    4.597082    3.778671    4.294904
    4.900000    4.879209    4.060069    4.543947
    5.000000    4.869306    4.091713    4.668276
    5.100000    4.846579    4.219862    4.570345
    5.200000    4.978467    4.211275    4.490239
    5.300000    4.892728    4.148545    4.772966
    5.400000    4.836524    4.333978    4.887113
    5.500000    4.796541    4.501304    5.109875
    5.600000    4.931038    4.596595    5.420712
    5.700000    5.172262    4.775973    5.522213
    5.800000    5.193356    5.013901    5.550308
    5.900000    5.268322    5.094492    5.651650
    6.000000    5.241893    5.240856    5.586436
    6.100000    5.325988    5.466545    5.864635
    6.200000    5.375460    5.465315    6.123744
    6.300000    5.352819    5.386420    6.094742
    6.400000    5.538113    5.354000    5.977295
    6.500000    5.578463    5.432859    5.867793
    6.600000    5.744618    5.471350    5.970778
    6.700000    6.010896    5.463212    6.104905
    6.800000    6.058797    5.570117    6.311135
    6.900000    6.041340    5.677120    6.524777
    7.000000    6.249918    5.810717    6.433167
    7.100000    6.426469    6.113502    6.464685
    7.200000    6.599862    6.209695    6.496526
    7.300000    6.655999    6.185597    6.430923
    7.400000    6.685370    6.266233    6.427853
    7.500000    6.708284    6.325471    6.626561
    7.600000    6.597846    6.534066    6.482640
    7.700000    6.529493    6.767425    6.256798
    7.800000    6.405134    6.785320    6.265347
    7.900000    6.272226    6.756100    6.297851
    8.000000    6.345235    6.759478    6.219115
    8.100000    6.332881    6.762852    6.096939
    8.200000    6.393023    6.628749    6.035889
    8.300000    6.247566    6.405394    5.861161
    8.400000    6.067075    6.223978    5.789971
    8.500000    5.975618    6.285079    5.847766
    8.600000    6.001713    6.366347    5.758802
    8.700000    6.101219    6.437845    5.468397
    8.800000    6.081618    6.349437    5.284432
    8.900000    5.755227    6.219480    5.223023
    9.000000    5.537016    5.994295    5.190876
    9.100000    5.349358    5.723427    5.024488
    9.200000    5.180583    5.569105    4.813056
    9.300000    5.019563    5.385699    4.698522
    9.400000    4.853875    5.276875    4.514963
    9.500000    4.684394    5.076840    4.411108
    9.600000    4.550933    4.996400    4.396584
    9.700000    4.433031    4.918292    4.388706
    9.800000    4.409606    4.686874    4.255459
    9.900000    4.335325    4.491370    4.091231
   10.000000    4.155399    4.315252    3.983960
   10.100000    3.971179    4.167406    4.032350
   10.200000    3.929636    4.077001    4.084099
   10.300000    3.854454    3.954233    3.974501
   10.400000    3.718365    3.826551    3.875112
   10.500000    3.595153    3.789420    3.748284
   10.600000    3.460203    3.626694    3.589278
   10.700000    3.300488    3.470695    3.505197
   10.800000    3.116799    3.363550    3.510327
   10.900000    2.964546    3.193102    3.449633
   11.000000    2.867599    3.095230    3.224271
   11.100000    2.810643    3.004187    3.082154
   11.200000    2.812002    2.922401    2.997716
   11.300000    2.718455    2.769532    2.755278
   11.400000    2.561177    2.700643    2.674222
   11.500000    2.432353    2.661352    2.621083
   11.600000    2.322178    2.553964    2.495093
   11.700000    2.230260    2.465586    2.357724
   11.800000    2.150805    2.437293    2.241890
   11.900000    2.109610    2.345872    2.107362
   12.000000    2.066092    2.256334    2.038532
   12.100000    1.987024    2.199891    2.027982
   12.200000    1.903152    2.106755    1.939228
   12.300000    1.817525    1.996424    1.852583
   12.400000    1.771606    1.979364    1.811088
   12.500000    1.745559    1.927833    1.754932
   13.000000    1.487069    1.640465    1.502535
   13.500000    1.228794    1.321698    1.329288
   14.000000    1.062402    1.179767    1.155491
   14.500000    0.940709    0.960898    1.017737
   15.000000    0.840156    0.831288    0.918911
   15.500000    0.741558    0.731609    0.774655
   16.000000    0.682537    0.659987    0.680899
   16.500000    0.598808    0.576012    0.649400
   17.000000    0.536715    0.525093    0.593322
   17.500000    0.493985    0.469727    0.512657
   18.000000    0.440849    0.418129    0.451479
   18.500000    0.417544    0.376134    0.415269
   19.000000    0.397947    0.346034    0.391961
   19.500000    0.358303    0.320747    0.350112
   20.000000    0.318833    0.301482    0.324092
   20.500000    0.289294    0.268966    0.293577
   21.000000    0.260788    0.240785    0.252187
   21.500000    0.239871    0.222348    0.228429
```

Every transition under 30 eV was moved up by the 0.899 eV that brings the gap to HSE06's, with its dipole kept, and ε₁ was found again. That takes the mean static permittivity from 4.86 to 4.41, with principal values from 4.03 to 4.83.

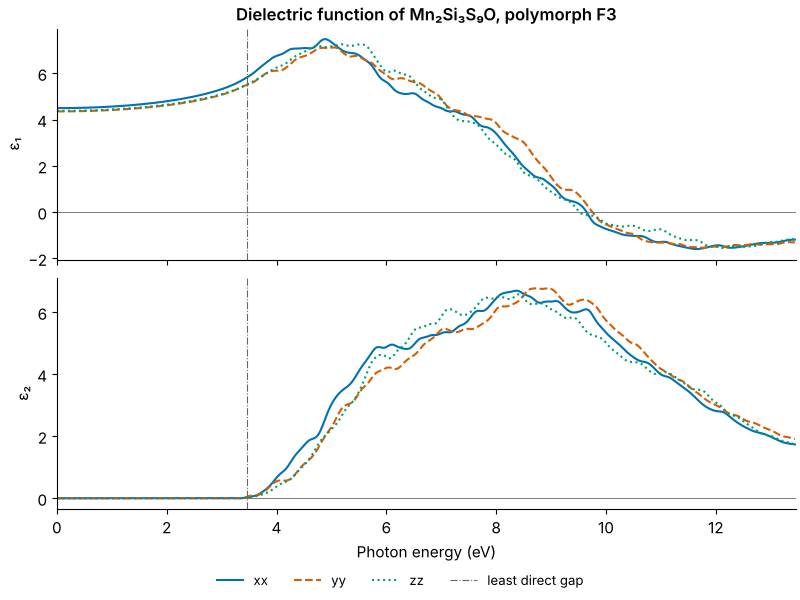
The real (top) and imaginary (bottom) diagonal parts of the dielectric tensor from independent transitions in r²SCAN+rVV10+U, moved up by 0.90 eV to HSE06's gap, smoothed by 0.05 eV.

The table gives the tensor that results, in the axes above, each value as a mean over 0.02 eV. The complex index is n + ik = √ε, the absorption coefficient is α = 4πk/λ, and the reflectance face on is |(√ε − 1)/(√ε + 1)|². In the table n, k and α are those of the mean of the tensor's diagonal, and R is the mean over its three principal polarisations.

| Energy (eV) | ε₁ xx | ε₁ yy | ε₁ zz | ε₁ xy | ε₁ xz | ε₁ yz | ε₂ xx | ε₂ yy | ε₂ zz | ε₂ xy | ε₂ xz | ε₂ yz | n | k | α (1/µm) | R (%) |
| --- | --- | --- | --- | --- | --- | --- | --- | --- | --- | --- | --- | --- | --- | --- | --- | --- |
| 0.0 | 4.49 | 4.35 | 4.37 | -0.34 | 0.20 | -0.02 | 0.00 | 0.00 | 0.00 | 0.00 | 0.00 | 0.00 | 2.099 | 0.000 | 0.00 | 12.6 |
| 0.5 | 4.51 | 4.37 | 4.39 | -0.34 | 0.20 | -0.02 | 0.00 | 0.00 | 0.00 | 0.00 | 0.00 | 0.00 | 2.103 | 0.000 | 0.00 | 12.6 |
| 1.0 | 4.56 | 4.41 | 4.44 | -0.35 | 0.21 | -0.02 | 0.00 | 0.00 | 0.00 | 0.00 | 0.00 | 0.00 | 2.114 | 0.000 | 0.00 | 12.8 |
| 1.5 | 4.65 | 4.49 | 4.52 | -0.37 | 0.22 | -0.02 | 0.00 | 0.00 | 0.00 | 0.00 | 0.00 | 0.00 | 2.134 | 0.000 | 0.00 | 13.1 |
| 2.0 | 4.79 | 4.62 | 4.64 | -0.40 | 0.24 | -0.02 | 0.00 | 0.00 | 0.00 | 0.00 | 0.00 | 0.00 | 2.164 | 0.000 | 0.00 | 13.5 |
| 2.5 | 5.00 | 4.80 | 4.82 | -0.44 | 0.27 | -0.03 | 0.00 | 0.00 | 0.00 | 0.00 | 0.00 | 0.00 | 2.208 | 0.000 | 0.00 | 14.1 |
| 2.6 | 5.05 | 4.84 | 4.87 | -0.45 | 0.28 | -0.03 | 0.00 | 0.00 | 0.00 | 0.00 | 0.00 | 0.00 | 2.218 | 0.000 | 0.00 | 14.3 |
| 2.7 | 5.11 | 4.89 | 4.92 | -0.46 | 0.29 | -0.03 | 0.00 | 0.00 | 0.00 | 0.00 | 0.00 | 0.00 | 2.230 | 0.000 | 0.00 | 14.5 |
| 2.8 | 5.17 | 4.95 | 4.97 | -0.47 | 0.30 | -0.03 | 0.00 | 0.00 | 0.00 | 0.00 | 0.00 | 0.00 | 2.243 | 0.000 | 0.00 | 14.6 |
| 2.9 | 5.24 | 5.01 | 5.03 | -0.48 | 0.31 | -0.03 | 0.00 | 0.00 | 0.00 | 0.00 | 0.00 | 0.00 | 2.256 | 0.000 | 0.00 | 14.8 |
| 3.0 | 5.31 | 5.07 | 5.10 | -0.50 | 0.32 | -0.03 | 0.00 | 0.00 | 0.00 | 0.00 | 0.00 | 0.00 | 2.272 | 0.000 | 0.00 | 15.1 |
| 3.1 | 5.40 | 5.14 | 5.17 | -0.52 | 0.34 | -0.03 | 0.00 | 0.00 | 0.00 | 0.00 | 0.00 | 0.00 | 2.288 | 0.000 | 0.00 | 15.3 |
| 3.2 | 5.49 | 5.23 | 5.24 | -0.54 | 0.36 | -0.03 | 0.00 | 0.00 | 0.00 | 0.00 | 0.00 | 0.00 | 2.307 | 0.000 | 0.00 | 15.6 |
| 3.3 | 5.60 | 5.33 | 5.33 | -0.56 | 0.38 | -0.03 | 0.00 | 0.00 | 0.00 | 0.00 | 0.00 | 0.00 | 2.329 | 0.000 | 0.00 | 15.9 |
| 3.4 | 5.74 | 5.45 | 5.44 | -0.58 | 0.41 | -0.02 | 0.00 | 0.00 | 0.00 | 0.00 | 0.00 | 0.00 | 2.354 | 0.000 | 0.00 | 16.2 |
| 3.5 | 5.88 | 5.53 | 5.55 | -0.62 | 0.44 | -0.04 | 0.04 | 0.09 | 0.03 | 0.03 | 0.03 | 0.03 | 2.378 | 0.011 | 0.39 | 16.6 |
| 3.6 | 6.04 | 5.64 | 5.68 | -0.70 | 0.46 | -0.07 | 0.07 | 0.08 | 0.05 | 0.04 | 0.04 | 0.04 | 2.405 | 0.013 | 0.49 | 16.9 |
| 3.7 | 6.26 | 5.82 | 5.82 | -0.80 | 0.50 | -0.09 | 0.14 | 0.12 | 0.10 | -0.02 | 0.05 | 0.03 | 2.443 | 0.025 | 0.92 | 17.5 |
| 3.8 | 6.43 | 6.00 | 5.96 | -0.84 | 0.55 | -0.10 | 0.28 | 0.24 | 0.15 | -0.12 | 0.08 | 0.01 | 2.476 | 0.045 | 1.72 | 17.9 |
| 3.9 | 6.63 | 6.10 | 6.13 | -0.85 | 0.62 | -0.11 | 0.43 | 0.42 | 0.24 | -0.21 | 0.15 | 0.00 | 2.509 | 0.073 | 2.87 | 18.4 |
| 4.0 | 6.76 | 6.11 | 6.25 | -0.82 | 0.63 | -0.14 | 0.67 | 0.57 | 0.38 | -0.28 | 0.26 | -0.03 | 2.527 | 0.107 | 4.33 | 18.7 |
| 4.1 | 6.82 | 6.12 | 6.34 | -0.78 | 0.58 | -0.12 | 0.83 | 0.57 | 0.49 | -0.30 | 0.33 | -0.07 | 2.538 | 0.125 | 5.18 | 18.9 |
| 4.2 | 6.99 | 6.28 | 6.46 | -0.82 | 0.59 | -0.12 | 0.99 | 0.56 | 0.54 | -0.32 | 0.34 | -0.08 | 2.568 | 0.136 | 5.78 | 19.3 |
| 4.3 | 7.08 | 6.52 | 6.68 | -0.80 | 0.61 | -0.14 | 1.30 | 0.68 | 0.67 | -0.39 | 0.47 | -0.11 | 2.605 | 0.169 | 7.38 | 19.9 |
| 4.4 | 7.06 | 6.68 | 6.81 | -0.78 | 0.45 | -0.10 | 1.51 | 0.91 | 0.90 | -0.40 | 0.57 | -0.18 | 2.626 | 0.211 | 9.40 | 20.3 |
| 4.5 | 7.10 | 6.73 | 6.91 | -0.81 | 0.38 | -0.02 | 1.70 | 1.11 | 1.06 | -0.43 | 0.49 | -0.15 | 2.641 | 0.244 | 11.13 | 20.6 |
| 4.6 | 7.07 | 6.83 | 7.07 | -0.79 | 0.42 | -0.07 | 1.90 | 1.25 | 1.25 | -0.46 | 0.52 | -0.10 | 2.658 | 0.276 | 12.86 | 20.9 |
| 4.7 | 7.12 | 6.99 | 7.19 | -0.83 | 0.36 | -0.09 | 1.92 | 1.43 | 1.56 | -0.48 | 0.59 | -0.20 | 2.682 | 0.305 | 14.54 | 21.4 |
| 4.8 | 7.41 | 7.11 | 7.18 | -0.83 | 0.26 | 0.02 | 2.14 | 1.75 | 1.86 | -0.56 | 0.56 | -0.23 | 2.713 | 0.354 | 17.22 | 21.9 |
| 4.9 | 7.50 | 7.09 | 7.12 | -0.82 | 0.27 | 0.07 | 2.64 | 2.06 | 2.04 | -0.59 | 0.54 | -0.15 | 2.722 | 0.412 | 20.48 | 22.3 |
| 5.0 | 7.35 | 7.11 | 7.17 | -0.87 | 0.21 | 0.04 | 3.05 | 2.27 | 2.22 | -0.61 | 0.57 | -0.12 | 2.724 | 0.461 | 23.37 | 22.6 |
| 5.1 | 7.16 | 7.12 | 7.21 | -0.92 | 0.14 | 0.03 | 3.31 | 2.63 | 2.40 | -0.77 | 0.48 | -0.11 | 2.724 | 0.511 | 26.39 | 22.8 |
| 5.2 | 6.98 | 6.92 | 7.28 | -0.81 | 0.22 | -0.01 | 3.49 | 2.94 | 2.71 | -0.88 | 0.40 | -0.10 | 2.715 | 0.561 | 29.59 | 23.0 |
| 5.3 | 6.88 | 6.71 | 7.18 | -0.75 | 0.30 | -0.04 | 3.61 | 3.04 | 2.96 | -0.87 | 0.41 | -0.14 | 2.698 | 0.594 | 31.89 | 23.0 |
| 5.4 | 6.88 | 6.74 | 7.19 | -0.80 | 0.44 | -0.10 | 3.80 | 3.09 | 3.12 | -0.92 | 0.43 | -0.20 | 2.705 | 0.617 | 33.76 | 23.2 |
| 5.5 | 6.80 | 6.75 | 7.26 | -0.77 | 0.56 | -0.07 | 4.11 | 3.40 | 3.42 | -1.06 | 0.70 | -0.40 | 2.718 | 0.671 | 37.38 | 23.7 |
| 5.6 | 6.60 | 6.57 | 7.25 | -0.72 | 0.36 | 0.14 | 4.36 | 3.61 | 3.82 | -1.12 | 1.00 | -0.48 | 2.708 | 0.725 | 41.17 | 24.0 |
| 5.7 | 6.44 | 6.51 | 7.05 | -0.71 | 0.05 | 0.29 | 4.60 | 3.78 | 4.30 | -1.28 | 1.04 | -0.41 | 2.698 | 0.783 | 45.25 | 24.4 |
| 5.8 | 6.12 | 6.31 | 6.64 | -0.48 | -0.16 | 0.41 | 4.88 | 4.05 | 4.55 | -1.50 | 0.90 | -0.36 | 2.659 | 0.845 | 49.69 | 24.6 |
| 5.9 | 5.74 | 6.08 | 6.31 | -0.17 | -0.21 | 0.46 | 4.87 | 4.11 | 4.66 | -1.41 | 0.78 | -0.25 | 2.608 | 0.871 | 52.09 | 24.4 |
| 6.0 | 5.65 | 5.94 | 6.01 | -0.15 | -0.24 | 0.52 | 4.86 | 4.22 | 4.56 | -1.28 | 0.68 | -0.23 | 2.578 | 0.882 | 53.63 | 24.2 |
| 6.1 | 5.39 | 5.72 | 6.12 | -0.03 | -0.26 | 0.65 | 4.99 | 4.20 | 4.49 | -1.33 | 0.67 | -0.10 | 2.558 | 0.892 | 55.14 | 24.1 |
| 6.2 | 5.18 | 5.76 | 6.09 | 0.08 | -0.35 | 0.66 | 4.88 | 4.15 | 4.78 | -1.19 | 0.56 | 0.03 | 2.548 | 0.904 | 56.80 | 24.2 |
| 6.3 | 5.11 | 5.80 | 5.94 | 0.07 | -0.30 | 0.72 | 4.83 | 4.33 | 4.89 | -1.12 | 0.43 | 0.20 | 2.543 | 0.921 | 58.84 | 24.2 |
| 6.4 | 5.10 | 5.69 | 5.94 | 0.12 | -0.20 | 0.62 | 4.80 | 4.50 | 5.11 | -1.10 | 0.40 | 0.44 | 2.543 | 0.944 | 61.25 | 24.4 |
| 6.5 | 5.16 | 5.62 | 5.70 | 0.13 | -0.17 | 0.41 | 4.94 | 4.60 | 5.44 | -1.02 | 0.48 | 0.50 | 2.541 | 0.983 | 64.73 | 24.8 |
| 6.6 | 4.99 | 5.59 | 5.35 | 0.08 | -0.31 | 0.33 | 5.17 | 4.77 | 5.51 | -0.99 | 0.47 | 0.49 | 2.521 | 1.022 | 68.34 | 25.0 |
| 6.7 | 4.81 | 5.43 | 5.22 | 0.05 | -0.24 | 0.27 | 5.18 | 5.01 | 5.53 | -1.06 | 0.30 | 0.49 | 2.500 | 1.048 | 71.16 | 25.1 |
| 6.8 | 4.70 | 5.25 | 5.01 | 0.14 | -0.12 | 0.24 | 5.27 | 5.10 | 5.65 | -1.13 | 0.38 | 0.53 | 2.480 | 1.077 | 74.22 | 25.3 |
| 6.9 | 4.55 | 5.14 | 4.92 | 0.22 | -0.22 | 0.18 | 5.25 | 5.25 | 5.60 | -1.09 | 0.45 | 0.57 | 2.462 | 1.090 | 76.22 | 25.3 |
| 7.0 | 4.52 | 4.92 | 4.91 | 0.28 | -0.24 | 0.12 | 5.33 | 5.47 | 5.87 | -1.11 | 0.35 | 0.65 | 2.461 | 1.129 | 80.10 | 25.8 |
| 7.1 | 4.35 | 4.57 | 4.55 | 0.38 | -0.19 | -0.03 | 5.36 | 5.46 | 6.12 | -1.01 | 0.34 | 0.72 | 2.419 | 1.168 | 84.02 | 25.9 |
| 7.2 | 4.37 | 4.43 | 4.19 | 0.35 | -0.17 | -0.26 | 5.35 | 5.37 | 6.09 | -0.93 | 0.33 | 0.68 | 2.389 | 1.173 | 85.58 | 25.8 |
| 7.3 | 4.33 | 4.39 | 3.97 | 0.33 | -0.13 | -0.37 | 5.54 | 5.35 | 5.97 | -0.93 | 0.36 | 0.50 | 2.373 | 1.184 | 87.62 | 25.9 |
| 7.4 | 4.20 | 4.33 | 3.93 | 0.35 | -0.16 | -0.35 | 5.59 | 5.45 | 5.89 | -0.95 | 0.39 | 0.41 | 2.362 | 1.195 | 89.59 | 25.9 |
| 7.5 | 4.21 | 4.16 | 3.92 | 0.38 | -0.17 | -0.43 | 5.75 | 5.47 | 5.96 | -0.88 | 0.39 | 0.34 | 2.359 | 1.213 | 92.21 | 26.2 |
| 7.6 | 4.04 | 4.15 | 3.85 | 0.30 | -0.19 | -0.42 | 6.01 | 5.46 | 6.10 | -0.94 | 0.36 | 0.16 | 2.357 | 1.242 | 95.65 | 26.5 |
| 7.7 | 3.73 | 4.12 | 3.72 | 0.42 | -0.15 | -0.27 | 6.06 | 5.58 | 6.33 | -1.02 | 0.33 | 0.05 | 2.343 | 1.278 | 99.73 | 26.9 |
| 7.8 | 3.69 | 4.04 | 3.37 | 0.48 | -0.06 | -0.13 | 6.04 | 5.67 | 6.50 | -0.95 | 0.36 | 0.20 | 2.325 | 1.306 | 103.22 | 27.2 |
| 7.9 | 3.61 | 4.02 | 3.09 | 0.50 | -0.03 | -0.27 | 6.25 | 5.83 | 6.43 | -0.94 | 0.48 | 0.28 | 2.313 | 1.333 | 106.74 | 27.6 |
| 8.0 | 3.41 | 3.88 | 2.94 | 0.51 | -0.09 | -0.31 | 6.45 | 6.11 | 6.48 | -0.91 | 0.58 | 0.23 | 2.304 | 1.377 | 111.68 | 28.2 |
| 8.1 | 3.10 | 3.53 | 2.66 | 0.48 | -0.12 | -0.38 | 6.61 | 6.21 | 6.51 | -0.96 | 0.64 | 0.19 | 2.263 | 1.423 | 116.86 | 28.6 |
| 8.2 | 2.80 | 3.39 | 2.45 | 0.59 | -0.23 | -0.40 | 6.64 | 6.17 | 6.43 | -1.08 | 0.75 | 0.07 | 2.226 | 1.441 | 119.74 | 28.8 |
| 8.3 | 2.56 | 3.27 | 2.37 | 0.78 | -0.38 | -0.28 | 6.67 | 6.26 | 6.43 | -1.02 | 0.74 | -0.02 | 2.207 | 1.462 | 123.01 | 29.1 |
| 8.4 | 2.23 | 3.16 | 2.12 | 0.86 | -0.47 | -0.20 | 6.71 | 6.33 | 6.63 | -0.90 | 0.73 | 0.09 | 2.182 | 1.503 | 127.95 | 29.7 |
| 8.5 | 1.95 | 3.05 | 1.66 | 0.83 | -0.58 | -0.33 | 6.58 | 6.55 | 6.48 | -0.81 | 0.72 | 0.14 | 2.136 | 1.530 | 131.82 | 30.1 |
| 8.6 | 1.77 | 2.70 | 1.60 | 0.81 | -0.74 | -0.37 | 6.53 | 6.76 | 6.26 | -0.81 | 0.68 | 0.02 | 2.103 | 1.549 | 135.01 | 30.3 |
| 8.7 | 1.52 | 2.37 | 1.51 | 0.82 | -0.86 | -0.31 | 6.40 | 6.78 | 6.26 | -0.84 | 0.51 | -0.08 | 2.064 | 1.569 | 138.32 | 30.6 |
| 8.8 | 1.50 | 2.08 | 1.32 | 0.91 | -0.86 | -0.18 | 6.28 | 6.75 | 6.31 | -0.92 | 0.34 | -0.03 | 2.035 | 1.584 | 141.24 | 30.8 |
| 8.9 | 1.36 | 1.86 | 1.04 | 1.10 | -0.80 | -0.26 | 6.36 | 6.77 | 6.23 | -0.96 | 0.27 | 0.09 | 2.003 | 1.611 | 145.29 | 31.3 |
| 9.0 | 1.17 | 1.52 | 0.88 | 1.35 | -0.80 | -0.36 | 6.33 | 6.78 | 6.09 | -0.78 | 0.26 | -0.01 | 1.962 | 1.630 | 148.71 | 31.9 |
| 9.1 | 0.96 | 1.18 | 0.71 | 1.34 | -0.90 | -0.32 | 6.39 | 6.62 | 6.03 | -0.61 | 0.22 | -0.10 | 1.920 | 1.653 | 152.50 | 32.4 |
| 9.2 | 0.63 | 0.99 | 0.56 | 1.51 | -0.94 | -0.25 | 6.25 | 6.40 | 5.86 | -0.53 | 0.01 | -0.11 | 1.863 | 1.656 | 154.42 | 32.6 |
| 9.3 | 0.52 | 0.96 | 0.52 | 1.57 | -0.81 | -0.22 | 6.06 | 6.22 | 5.80 | -0.18 | -0.09 | -0.09 | 1.834 | 1.643 | 154.86 | 32.6 |
| 9.4 | 0.47 | 0.95 | 0.35 | 1.40 | -0.79 | -0.20 | 5.98 | 6.28 | 5.85 | 0.05 | -0.12 | -0.06 | 1.824 | 1.654 | 157.60 | 32.8 |
| 9.5 | 0.37 | 0.76 | 0.03 | 1.24 | -0.74 | -0.22 | 6.01 | 6.37 | 5.75 | 0.16 | -0.23 | -0.01 | 1.795 | 1.683 | 162.08 | 33.4 |
| 9.6 | 0.19 | 0.49 | -0.14 | 1.09 | -0.64 | -0.34 | 6.09 | 6.42 | 5.46 | 0.19 | -0.28 | -0.02 | 1.757 | 1.705 | 165.86 | 33.8 |
| 9.7 | -0.23 | 0.15 | -0.13 | 0.97 | -0.54 | -0.36 | 6.09 | 6.36 | 5.29 | 0.18 | -0.30 | -0.16 | 1.709 | 1.729 | 170.01 | 34.4 |
| 9.8 | -0.53 | -0.13 | -0.18 | 0.95 | -0.45 | -0.28 | 5.75 | 6.23 | 5.23 | 0.11 | -0.28 | -0.24 | 1.653 | 1.736 | 172.40 | 34.7 |
| 9.9 | -0.62 | -0.44 | -0.31 | 0.94 | -0.39 | -0.19 | 5.54 | 5.99 | 5.19 | 0.17 | -0.21 | -0.22 | 1.602 | 1.739 | 174.52 | 35.0 |
| 10.0 | -0.74 | -0.52 | -0.51 | 0.85 | -0.39 | -0.19 | 5.34 | 5.72 | 5.02 | 0.16 | -0.15 | -0.21 | 1.550 | 1.729 | 175.28 | 35.1 |
| 10.1 | -0.80 | -0.65 | -0.55 | 0.86 | -0.42 | -0.14 | 5.17 | 5.57 | 4.81 | 0.08 | -0.12 | -0.23 | 1.510 | 1.716 | 175.71 | 35.0 |
| 10.2 | -0.88 | -0.72 | -0.59 | 0.96 | -0.45 | -0.11 | 5.03 | 5.38 | 4.70 | 0.08 | -0.12 | -0.18 | 1.476 | 1.706 | 176.37 | 35.1 |
| 10.3 | -0.98 | -0.82 | -0.64 | 1.05 | -0.48 | -0.11 | 4.86 | 5.27 | 4.52 | 0.19 | -0.15 | -0.15 | 1.439 | 1.697 | 177.20 | 35.4 |
| 10.4 | -1.01 | -0.93 | -0.59 | 1.01 | -0.47 | -0.13 | 4.68 | 5.07 | 4.41 | 0.38 | -0.19 | -0.13 | 1.406 | 1.679 | 176.93 | 35.5 |
| 10.5 | -1.03 | -0.93 | -0.58 | 0.90 | -0.44 | -0.19 | 4.55 | 4.99 | 4.39 | 0.43 | -0.22 | -0.14 | 1.392 | 1.668 | 177.53 | 35.3 |
| 10.6 | -1.03 | -1.12 | -0.67 | 0.88 | -0.45 | -0.18 | 4.43 | 4.91 | 4.39 | 0.48 | -0.18 | -0.23 | 1.366 | 1.675 | 179.93 | 35.8 |
| 10.7 | -1.05 | -1.25 | -0.80 | 0.76 | -0.50 | -0.12 | 4.41 | 4.69 | 4.26 | 0.60 | -0.23 | -0.22 | 1.330 | 1.674 | 181.53 | 36.3 |
| 10.8 | -1.20 | -1.29 | -0.82 | 0.60 | -0.49 | -0.13 | 4.34 | 4.50 | 4.09 | 0.54 | -0.28 | -0.21 | 1.293 | 1.666 | 182.35 | 36.4 |
| 10.9 | -1.30 | -1.33 | -0.76 | 0.60 | -0.48 | -0.13 | 4.15 | 4.31 | 3.99 | 0.48 | -0.35 | -0.22 | 1.260 | 1.648 | 182.03 | 36.4 |
| 11.0 | -1.29 | -1.31 | -0.72 | 0.58 | -0.44 | -0.13 | 3.97 | 4.16 | 4.03 | 0.51 | -0.40 | -0.28 | 1.245 | 1.630 | 181.67 | 36.2 |
| 11.1 | -1.28 | -1.32 | -0.86 | 0.53 | -0.38 | -0.04 | 3.94 | 4.08 | 4.09 | 0.51 | -0.45 | -0.31 | 1.233 | 1.635 | 183.91 | 36.5 |
| 11.2 | -1.39 | -1.38 | -1.02 | 0.49 | -0.29 | 0.03 | 3.85 | 3.95 | 3.98 | 0.51 | -0.44 | -0.25 | 1.197 | 1.641 | 186.34 | 37.1 |
| 11.3 | -1.45 | -1.36 | -1.10 | 0.46 | -0.28 | 0.01 | 3.72 | 3.82 | 3.87 | 0.49 | -0.38 | -0.20 | 1.166 | 1.631 | 186.80 | 37.3 |
| 11.4 | -1.50 | -1.42 | -1.19 | 0.45 | -0.30 | 0.00 | 3.59 | 3.79 | 3.75 | 0.50 | -0.40 | -0.20 | 1.137 | 1.632 | 188.55 | 37.9 |
| 11.5 | -1.55 | -1.52 | -1.22 | 0.39 | -0.32 | 0.01 | 3.46 | 3.62 | 3.59 | 0.52 | -0.46 | -0.19 | 1.096 | 1.622 | 189.04 | 38.5 |
| 11.6 | -1.60 | -1.51 | -1.20 | 0.34 | -0.25 | 0.02 | 3.30 | 3.47 | 3.51 | 0.48 | -0.55 | -0.19 | 1.068 | 1.604 | 188.61 | 38.6 |
| 11.7 | -1.60 | -1.54 | -1.23 | 0.35 | -0.13 | 0.02 | 3.12 | 3.36 | 3.51 | 0.45 | -0.56 | -0.17 | 1.044 | 1.595 | 189.10 | 38.8 |
| 11.8 | -1.55 | -1.53 | -1.41 | 0.33 | -0.05 | 0.02 | 2.97 | 3.19 | 3.45 | 0.47 | -0.52 | -0.16 | 1.010 | 1.586 | 189.68 | 39.2 |
| 11.9 | -1.49 | -1.50 | -1.50 | 0.31 | 0.00 | 0.00 | 2.87 | 3.09 | 3.23 | 0.46 | -0.48 | -0.15 | 0.978 | 1.566 | 188.86 | 39.3 |
| 12.0 | -1.43 | -1.48 | -1.47 | 0.30 | 0.03 | -0.01 | 2.81 | 3.00 | 3.08 | 0.45 | -0.42 | -0.18 | 0.960 | 1.544 | 187.76 | 39.0 |
| 12.1 | -1.43 | -1.50 | -1.55 | 0.30 | 0.04 | 0.01 | 2.81 | 2.92 | 2.99 | 0.47 | -0.41 | -0.22 | 0.942 | 1.543 | 189.27 | 39.4 |
| 12.2 | -1.53 | -1.49 | -1.55 | 0.26 | 0.08 | 0.06 | 2.72 | 2.77 | 2.75 | 0.48 | -0.36 | -0.20 | 0.899 | 1.528 | 188.94 | 40.1 |
| 12.3 | -1.54 | -1.41 | -1.45 | 0.23 | 0.09 | 0.07 | 2.56 | 2.70 | 2.67 | 0.48 | -0.32 | -0.17 | 0.882 | 1.499 | 186.88 | 39.7 |
| 12.4 | -1.52 | -1.43 | -1.48 | 0.17 | 0.10 | 0.08 | 2.43 | 2.66 | 2.62 | 0.48 | -0.29 | -0.15 | 0.863 | 1.491 | 187.35 | 40.0 |
| 12.5 | -1.48 | -1.45 | -1.51 | 0.14 | 0.08 | 0.06 | 2.32 | 2.55 | 2.49 | 0.41 | -0.25 | -0.14 | 0.833 | 1.474 | 186.70 | 40.3 |
| 12.6 | -1.43 | -1.39 | -1.49 | 0.21 | 0.08 | 0.07 | 2.23 | 2.46 | 2.36 | 0.38 | -0.24 | -0.14 | 0.812 | 1.448 | 184.97 | 40.2 |
| 12.7 | -1.38 | -1.39 | -1.47 | 0.22 | 0.06 | 0.07 | 2.15 | 2.44 | 2.24 | 0.45 | -0.21 | -0.13 | 0.796 | 1.430 | 184.09 | 40.4 |
| 12.8 | -1.34 | -1.42 | -1.41 | 0.17 | 0.05 | 0.06 | 2.11 | 2.35 | 2.11 | 0.48 | -0.23 | -0.12 | 0.776 | 1.411 | 183.02 | 40.6 |
| 12.9 | -1.34 | -1.39 | -1.32 | 0.10 | 0.08 | 0.05 | 2.07 | 2.26 | 2.04 | 0.48 | -0.22 | -0.13 | 0.763 | 1.390 | 181.67 | 40.2 |
| 13.0 | -1.33 | -1.38 | -1.28 | 0.06 | 0.07 | 0.06 | 1.98 | 2.20 | 2.02 | 0.45 | -0.19 | -0.15 | 0.751 | 1.377 | 181.47 | 40.2 |
| 13.1 | -1.31 | -1.40 | -1.30 | 0.04 | 0.05 | 0.08 | 1.90 | 2.11 | 1.94 | 0.41 | -0.18 | -0.14 | 0.726 | 1.365 | 181.22 | 40.6 |
| 13.2 | -1.27 | -1.34 | -1.23 | 0.05 | 0.04 | 0.09 | 1.82 | 1.99 | 1.85 | 0.36 | -0.19 | -0.13 | 0.707 | 1.334 | 178.46 | 40.3 |
| 13.3 | -1.21 | -1.29 | -1.19 | 0.08 | 0.06 | 0.11 | 1.77 | 1.98 | 1.81 | 0.37 | -0.21 | -0.12 | 0.705 | 1.315 | 177.22 | 39.8 |
| 13.4 | -1.19 | -1.31 | -1.16 | 0.06 | 0.08 | 0.09 | 1.75 | 1.93 | 1.76 | 0.40 | -0.19 | -0.10 | 0.694 | 1.305 | 177.20 | 40.0 |
| 13.5 | -1.18 | -1.30 | -1.13 | 0.02 | 0.09 | 0.09 | 1.69 | 1.84 | 1.71 | 0.39 | -0.18 | -0.13 | 0.677 | 1.290 | 176.48 | 40.1 |
| 14.0 | -1.10 | -1.21 | -0.97 | -0.06 | 0.08 | 0.11 | 1.44 | 1.56 | 1.46 | 0.36 | -0.10 | -0.05 | 0.612 | 1.212 | 171.92 | 40.3 |
| 14.5 | -0.93 | -1.02 | -0.89 | -0.07 | 0.07 | 0.08 | 1.20 | 1.30 | 1.30 | 0.28 | -0.13 | -0.05 | 0.564 | 1.123 | 165.04 | 39.6 |
| 15.0 | -0.77 | -0.95 | -0.80 | -0.12 | 0.08 | 0.09 | 1.03 | 1.14 | 1.11 | 0.23 | -0.11 | -0.03 | 0.519 | 1.052 | 159.96 | 39.4 |
| 15.5 | -0.65 | -0.78 | -0.66 | -0.11 | 0.11 | 0.07 | 0.92 | 0.93 | 0.99 | 0.16 | -0.06 | 0.00 | 0.490 | 0.967 | 151.90 | 37.9 |
| 16.0 | -0.56 | -0.64 | -0.61 | -0.10 | 0.07 | 0.07 | 0.80 | 0.82 | 0.88 | 0.12 | -0.03 | -0.02 | 0.462 | 0.903 | 146.42 | 37.4 |
| 16.5 | -0.46 | -0.52 | -0.46 | -0.08 | 0.08 | 0.06 | 0.72 | 0.72 | 0.77 | 0.11 | -0.01 | -0.01 | 0.448 | 0.824 | 137.80 | 35.5 |
| 17.0 | -0.38 | -0.43 | -0.36 | -0.09 | 0.05 | 0.06 | 0.66 | 0.66 | 0.67 | 0.10 | -0.01 | 0.00 | 0.437 | 0.763 | 131.50 | 33.9 |
| 17.5 | -0.29 | -0.34 | -0.31 | -0.09 | 0.05 | 0.05 | 0.59 | 0.58 | 0.63 | 0.06 | 0.01 | 0.02 | 0.426 | 0.703 | 124.76 | 32.5 |
| 18.0 | -0.22 | -0.29 | -0.27 | -0.08 | 0.05 | 0.05 | 0.52 | 0.49 | 0.57 | 0.05 | 0.00 | 0.02 | 0.405 | 0.653 | 119.04 | 32.4 |
| 18.5 | -0.15 | -0.19 | -0.19 | -0.08 | 0.03 | 0.05 | 0.49 | 0.47 | 0.50 | 0.03 | 0.02 | 0.03 | 0.414 | 0.590 | 110.58 | 29.4 |
| 19.0 | -0.09 | -0.13 | -0.12 | -0.07 | 0.02 | 0.03 | 0.44 | 0.41 | 0.44 | 0.02 | 0.01 | 0.03 | 0.406 | 0.527 | 101.46 | 28.0 |
| 19.5 | -0.04 | -0.07 | -0.06 | -0.06 | 0.02 | 0.02 | 0.41 | 0.37 | 0.41 | 0.00 | 0.00 | 0.03 | 0.417 | 0.477 | 94.28 | 25.6 |
| 20.0 | -0.01 | -0.01 | -0.02 | -0.05 | 0.02 | 0.01 | 0.38 | 0.34 | 0.39 | 0.01 | 0.00 | 0.03 | 0.423 | 0.438 | 88.79 | 23.7 |
| 20.5 | 0.03 | 0.04 | 0.03 | -0.04 | 0.01 | 0.01 | 0.34 | 0.31 | 0.35 | -0.01 | 0.01 | 0.02 | 0.429 | 0.389 | 80.82 | 21.9 |
| 21.0 | 0.07 | 0.07 | 0.06 | -0.03 | 0.01 | 0.01 | 0.31 | 0.29 | 0.32 | 0.00 | 0.01 | 0.02 | 0.439 | 0.349 | 74.33 | 20.1 |
| 21.5 | 0.12 | 0.12 | 0.10 | -0.02 | 0.00 | 0.00 | 0.29 | 0.27 | 0.29 | -0.01 | 0.01 | 0.02 | 0.456 | 0.310 | 67.63 | 17.8 |
| 22.0 | 0.15 | 0.16 | 0.14 | -0.03 | 0.00 | 0.00 | 0.26 | 0.24 | 0.25 | -0.01 | 0.01 | 0.02 | 0.467 | 0.266 | 59.41 | 16.0 |
| 22.5 | 0.17 | 0.18 | 0.17 | -0.01 | 0.00 | 0.00 | 0.23 | 0.22 | 0.22 | -0.01 | 0.00 | 0.01 | 0.478 | 0.234 | 53.25 | 14.6 |

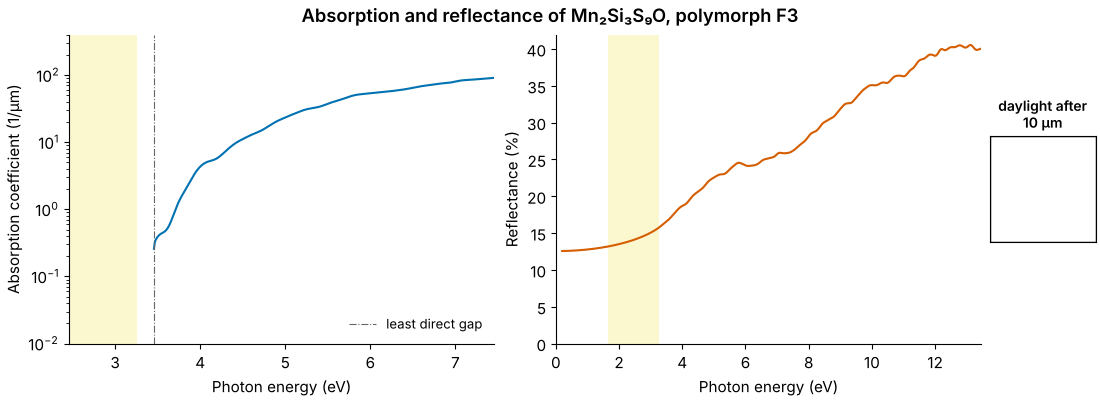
The absorption coefficient of the mean permittivity (left), and the reflectance face on as a mean over polarisations, smoothed by 0.05 eV (middle), moved up by 0.90 eV to HSE06's gap. Yellow marks the visible range. The square is the colour of daylight after 10 µm of the crystal, with no loss to reflection.

Daylight that has passed 10 µm of the crystal has the CIELAB coordinates L* 100, a* 0, b* 0, which is colourless. With no shift it has L* 99, a* -26, b* 96, which is yellow. Daylight and the eye are the CIE's standards, D65 and the observer of 1931. Excitons, which are left out, absorb below the gap, and so could colour it.

These are the most prominent peaks of the mean ε₂ between bands below 13 eV, after smoothing by 0.1 eV. The shares are those of the transitions within 0.25 eV of each, by the shells on which they start and end.

| Energy (eV) | ε₂ | Largest shares |
| --- | --- | --- |
| 8.48 | 6.53 | S p → Mn d 14%, Mn d → Mn d 12% and S p → S p 12% |

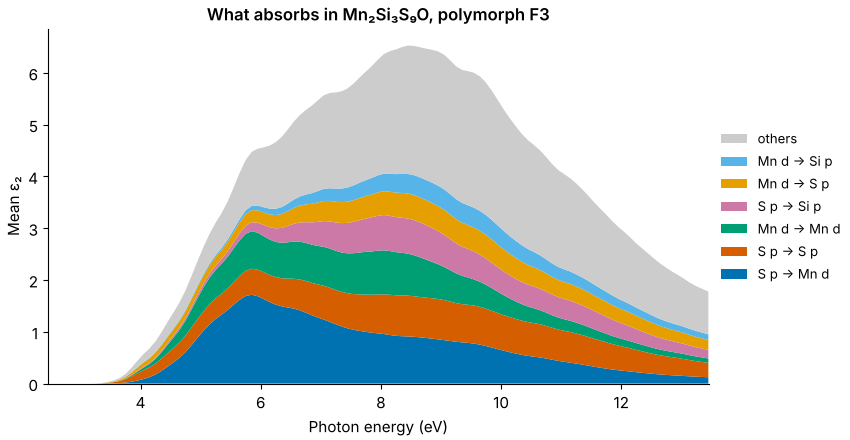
The mean ε₂, moved up by 0.90 eV to HSE06's gap, smoothed by 0.1 eV and split by the shells on which its transitions start and end. The shares are those at the coarser mesh's points, by the states' weights in the atoms' spheres.

#### Energy loss and films

A fast electron loses energy in proportion to −Im(1/ε), which peaks at a plasmon, where ε₁ passes through zero. A peak at which ε₁ stays far from zero comes from transitions between bands, and the main plasmon can lie above the range shown. Local fields, which are left out, move such peaks, and transitions above 30 eV count here only by their static part. The curve is highest near the end of its range, and isn't reliable there, since local fields can damp such a rise strongly and the calculated bands are running out.

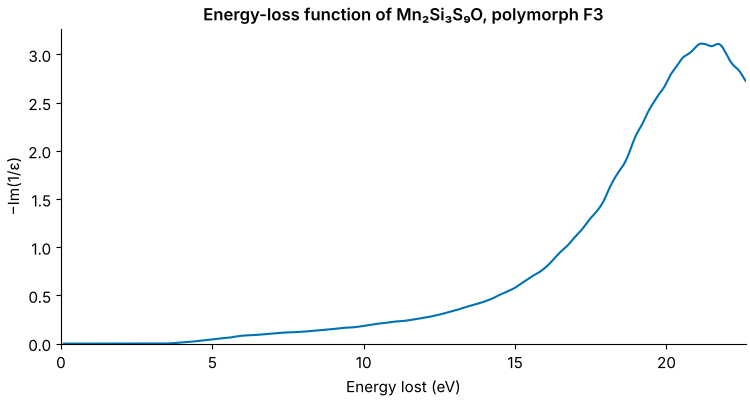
The loss function of the mean permittivity, as fast electrons would see it at small angles, moved up by 0.90 eV to HSE06's gap, smoothed by 0.1 eV.

| Peak (eV) | −Im(1/ε) | ε₁ there | ε₂ there |
| --- | --- | --- | --- |
| 21.16 | 3.11 | 0.09 | 0.30 |

A free-standing film of thickness d passes the share |(1 − r²) e^(iδ) / (1 − r² e^(2iδ))|² of the light, with r = (√ε − 1)/(√ε + 1) and δ = 2π √ε d/λ. The table gives it in %, for the mean permittivity.

| Wavelength (nm) | 50 nm | 200 nm | 1000 nm |
| --- | --- | --- | --- |
| 193 | 2.9 | 0.0 | 0.0 |
| 248 | 20.9 | 0.6 | 0.0 |
| 355 | 57.7 | 55.7 | 40.2 |
| 405 | 55.1 | 69.8 | 68.0 |
| 486 | 56.8 | 82.0 | 92.2 |
| 589 | 61.9 | 57.9 | 61.5 |
| 656 | 65.4 | 66.6 | 59.6 |
| 1064 | 81.1 | 80.6 | 99.8 |
| 1550 | 89.7 | 60.4 | 71.7 |
| 2500 | 95.7 | 66.6 | 68.1 |

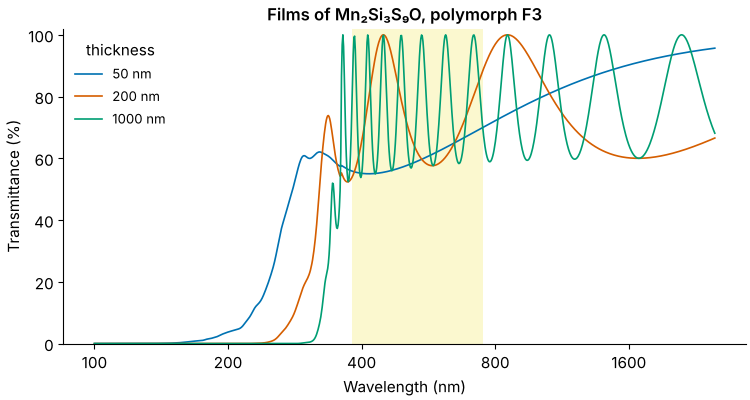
The transmittance of free-standing films of fine grains, with their interference fringes, moved up by 0.90 eV to HSE06's gap. Yellow marks the visible range.

#### Refractive index

Under the gap the principal indices are the roots of the tensor's eigenvalues, and the birefringence is the greatest less the least. The lattice's part, which lowers the index in the infrared, is left out.

| Wavelength (nm) | Least | Middle | Greatest | Mean | Birefringence |
| --- | --- | --- | --- | --- | --- |
| 405 | 2.154 | 2.259 | 2.424 | 2.279 | 0.270 |
| 486 | 2.100 | 2.195 | 2.338 | 2.211 | 0.238 |
| 589 | 2.067 | 2.156 | 2.287 | 2.170 | 0.220 |
| 656 | 2.055 | 2.141 | 2.268 | 2.155 | 0.213 |
| 1064 | 2.025 | 2.106 | 2.224 | 2.118 | 0.198 |
| 1550 | 2.016 | 2.095 | 2.210 | 2.107 | 0.194 |
| 2500 | 2.011 | 2.090 | 2.203 | 2.101 | 0.192 |
| 5000 | 2.009 | 2.087 | 2.200 | 2.099 | 0.191 |

The Abbe number is (n₅₈₉ − 1)/(n₄₈₆ − n₆₅₆) = 1.1701/0.05611 = 21. Infrared phonons and excitons, which are missing, would both lower it.

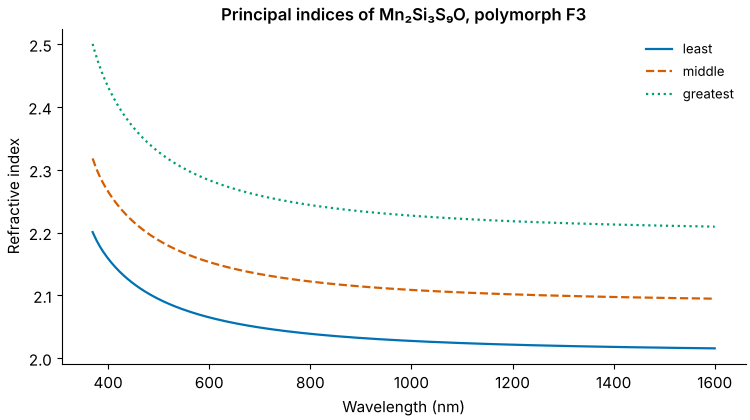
The three principal refractive indices where the crystal doesn't absorb by direct transitions, moved up by 0.90 eV to HSE06's gap. The lattice's part is left out.

Up to 2.59 eV the mean permittivity fits Sellmeier's form n² = 2.2705 + 2.1364 λ²/(λ² − 0.04409), with λ in µm, and misses by 1.9e-04 as a root mean square. From it come the group index, n − λ dn/dλ, and the dispersion of the group velocity, λ³/(2πc²) d²n/dλ². The lattice's part, which turns the dispersion negative in the infrared, is left out.

| Wavelength (nm) | Index | Group index | Dispersion (fs²/mm) |
| --- | --- | --- | --- |
| 486 | 2.213 | 2.485 | 890 |
| 589 | 2.172 | 2.336 | 600 |
| 656 | 2.157 | 2.283 | 497 |
| 1064 | 2.120 | 2.162 | 252 |
| 1550 | 2.109 | 2.128 | 162 |
| 2500 | 2.103 | 2.110 | 97 |

#### As a solar absorber

A film of thickness d with a mirror behind it absorbs the share 1 − exp(−2αd) of each energy in the standard spectrum AM1.5G (ASTM G173, 1000 W/m²), which gives its short-circuit current J. Its dark current is taken as the emission of a perfect absorber with its gap of 3.3639 eV, without spin–orbit coupling, at 300 K: J₀ = 2πq (kT)³ (x² + 2x + 2) exp(−x)/(h³c²) = 1.45e-50 mA/cm², with q the electron's charge and x the gap over kT. So a weak edge lowers the current, and isn't allowed to raise the open-circuit voltage, V = kT ln(J/J₀ + 1)/q. The efficiency is the greatest power on the diode's curve, J × V × the fill factor, over the sunlight's. All the sunlight above the gap would give 0.7 mA/cm² and 1.9%, which is Shockley and Queisser's limit. Defects, reflection and transport are left out.

| Thickness (nm) | J (mA/cm²) | Share of the light above the gap (%) | V (V) | Fill factor | Efficiency (%) |
| --- | --- | --- | --- | --- | --- |
| 50 | 0.05 | 7 | 2.888 | 0.949 | 0.1 |
| 100 | 0.09 | 13 | 2.903 | 0.949 | 0.2 |
| 200 | 0.15 | 22 | 2.918 | 0.950 | 0.4 |
| 500 | 0.27 | 40 | 2.933 | 0.950 | 0.8 |
| 1000 | 0.37 | 55 | 2.941 | 0.950 | 1.0 |
| 2000 | 0.45 | 67 | 2.946 | 0.950 | 1.3 |
| 5000 | 0.50 | 74 | 2.949 | 0.950 | 1.4 |

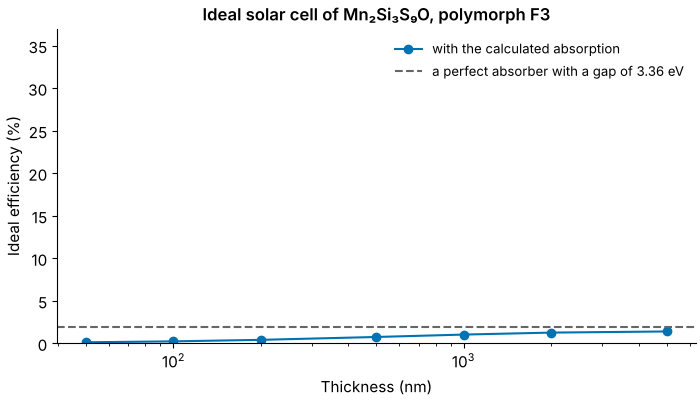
An ideal solar cell's efficiency against the film's thickness, with two passes of the light and a perfect absorber's dark current.

#### Error bars

Each value was found again from the coarser mesh's spectrum, and with the gap raised by its own error bar. Its error bar is the root of the sum of the two changes' squares. That covers the sampling of the Brillouin zone alone. The last column has each value with r²SCAN+rVV10+U's own gap, and so shows how much it hangs on the functional. Neither covers excitons, local fields or the lattice's motion.

|  | Finer mesh | Coarser mesh | Gap raised by its error bar | ± | With no shift |
| --- | --- | --- | --- | --- | --- |
| Mean electronic permittivity after the shift | 4.407 | 4.436 | 4.404 | 0.029 | 4.856 |
| Least principal permittivity | 4.034 | 4.022 | 4.031 | 0.011 | 4.405 |
| Greatest principal permittivity | 4.834 | 4.886 | 4.831 | 0.051 | 5.375 |
| Mean index at 589 nm | 2.1701 | 2.1782 | 2.1693 | 0.0081 | 2.3213 |
| Birefringence at 589 nm without local fields | 0.2197 | 0.2362 | 0.2194 | 0.0165 | 0.2754 |
| Abbe number | 20.9 | 20.5 | 20.9 | 0.4 | – |
| Energy at which absorption first reaches 1 per µm (eV) | 3.710 | 3.673 | 3.716 | 0.038 | 2.854 |
| Absorption 0.5 eV above the least direct gap (1/µm) | 3.73 | 4.13 | 3.73 | 0.40 | 2.84 |
| Absorption 1 eV above the least direct gap (1/µm) | 10.42 | 10.94 | 10.43 | 0.52 | 8.21 |
| Ideal solar efficiency of a 500 nm film (%) | 0.75 | 0.91 | 0.73 | 0.16 | 6.76 |
| Ideal solar efficiency of a 2 µm film (%) | 1.27 | 1.35 | 1.23 | 0.09 | 9.73 |
| Solar limit of a perfect absorber with the same gap (%) | 1.91 | 1.91 | 1.88 | 0.03 | 13.24 |
| Reflectance at 589 nm (%) | 13.62 | 13.74 | 13.61 | 0.12 | 15.81 |

The error bar of HSE06's gaps is the 0.0061 eV between its two meshes, and covers the mesh alone.

#### Limits

The least gap is 0.09 eV under the least direct one, and absorption between the two, which needs a phonon, a turned spin or both, is left out.

The shift rests on HSE06. Another hybrid can give another gap, which the error bars don't cover.

Local fields differ between the axes, so they can change the birefringence by far more than its error bar here. A self-consistent response to a field includes them, and this spectrum doesn't.

Gaussians at a few k-points give the absorption just above the edge as separate bumps, and what they spill under the least direct gap is cut from ε₂ but kept in ε₁. So the onset and any thin film's efficiency are rough.

Transitions within an open shell (d–d or f–f), which are weak but can set a crystal's colour, aren't described by independent electrons. Nor are the multiplets and the pull of a hole left in such a shell, so an edge that starts on one is rough.



Further known sources of error: the limited number of empty bands; the mesh of k-points or wave vectors.

## Carrier masses and polarons of Mn2Si3S9O (F3)

The bands are VASP's, in r²SCAN, with a Hubbard U where the polymorph has one.

The values are those of state F3-1, which stands for the polymorph.

### The bands

The cell, in Å, is the one relaxed in r²SCAN+rVV10, with 60 atoms. Tensors below are in its Cartesian frame, directions in square brackets are the nearest short multiples of its vectors, within 8°, and k-points are fractions of its reciprocal vectors.

```
    9.6280    -0.0106    -0.0171
    1.6867    11.5503    -0.0126
    4.0681     2.5798    12.3519
```

The density was found in r²SCAN+U without spin–orbit coupling, in VASP, with plane waves to 500 eV on a 3×3×2 mesh. rVV10, which serves the forces, is left out. U − J is 1.8 eV on Mn d, as fixed by matching HSE06's moment in this compound. The moments were started opposed, as in the lowest of the calculated orders, and the cell ended with 0.0 μB. That state is kept at every temperature.

VASP printed these iterations, with the energy, its change and the residuals:

```
       N       E                     dE             d eps       ncg     rms          rms(c)
DAV:   1     0.576078586063E+04    0.57608E+04   -0.16301E+05 12285   0.142E+03
DAV:   2     0.612922925365E+03   -0.51479E+04   -0.48734E+04 16740   0.786E+02
DAV:   3    -0.521885924538E+03   -0.11348E+04   -0.10562E+04 21495   0.427E+02
DAV:   4    -0.704871891089E+03   -0.18299E+03   -0.17663E+03 21600   0.251E+02
DAV:   5    -0.726077006145E+03   -0.21205E+02   -0.20610E+02 21555   0.947E+01
DAV:   6    -0.729434820744E+03   -0.33578E+01   -0.32526E+01 21555   0.259E+01    0.568E+01
DAV:   7    -0.598509665178E+03    0.13093E+03   -0.15823E+02 19890   0.919E+01    0.279E+01
DAV:   8    -0.598155689560E+03    0.35398E+00   -0.28656E+01 20205   0.375E+01    0.207E+01
DAV:   9    -0.598016552346E+03    0.13914E+00   -0.15428E+01 20625   0.288E+01    0.114E+01
DAV:  10    -0.598659811151E+03   -0.64326E+00   -0.56889E+00 18270   0.168E+01    0.405E+00
DAV:  11    -0.598624800175E+03    0.35011E-01   -0.61153E-01 20640   0.833E+00    0.219E+00
DAV:  12    -0.598617629297E+03    0.71709E-02   -0.47103E-01 20445   0.238E+00    0.120E+00
DAV:  13    -0.598618318954E+03   -0.68966E-03   -0.76882E-02 19140   0.466E+00    0.602E-01
DAV:  14    -0.598624621295E+03   -0.63023E-02   -0.36117E-02 20370   0.737E-01    0.296E-01
DAV:  15    -0.598625114626E+03   -0.49333E-03   -0.53779E-03 19185   0.935E-01    0.172E-01
DAV:  16    -0.598625459094E+03   -0.34447E-03   -0.40962E-03 19770   0.633E-01    0.132E-01
DAV:  17    -0.598625230454E+03    0.22864E-03   -0.78322E-04 14385   0.286E-01    0.920E-02
DAV:  18    -0.598625093103E+03    0.13735E-03   -0.48943E-04 13170   0.212E-01    0.369E-02
DAV:  19    -0.598625203175E+03   -0.11007E-03   -0.10901E-03 16485   0.149E-01    0.366E-02
DAV:  20    -0.598625205599E+03   -0.24234E-05   -0.53476E-05  9900   0.899E-02
   1 F= -.59862521E+03 E0= -.59862521E+03  d E =-.659242E-12  mag=    -0.0000
```

Transport needs the bands' slopes within a few kT of each edge, which a uniform mesh smooths over where a valley is narrow. So the levels were found on a 6×4×4 mesh. No band bends sharply enough near an edge to need a finer spacing there. The mesh has 52 distinct k-points. 40 valence and 36 conduction levels come within 1.2 eV of the edges, and BoltzTraP2 fitted each by a Fourier series that reaches 101 Å in real space. The density, the levels and the fit took 14599 s on 60 CPUs (AMD EPYC).

These are the levels in eV that VASP returned at those k-points, beginning with the nearest to either edge. V1 is the highest valence level and C1 the lowest conduction level.

| k | V3 | V2 | V1 | C1 | C2 | C3 |
| --- | --- | --- | --- | --- | --- | --- |
| (0, 0.5, 0.5) | 2.4638 | 2.4955 | 2.8125 | 5.4292 | 5.4820 | 5.7203 |
| (0, 0.25, 0.5) | 2.4795 | 2.4912 | 2.8089 | 5.3726 | 5.4261 | 5.5934 |
| (0.5, 0.5, 0.5) | 2.5056 | 2.5613 | 2.7618 | 5.2999 | 5.3736 | 5.4483 |
| (0.333, 0.25, 0.5) | 2.4816 | 2.5515 | 2.7663 | 5.3007 | 5.3690 | 5.4953 |
| (0, 0, 0.5) | 2.4828 | 2.5011 | 2.8053 | 5.3257 | 5.3830 | 5.5103 |
| (0.5, 0.5, 0.25) | 2.5065 | 2.5458 | 2.7596 | 5.3052 | 5.3740 | 5.4490 |
| (0.167, −0.25, 0.5) | 2.4773 | 2.4889 | 2.8003 | 5.4118 | 5.4738 | 5.6624 |
| (0.167, 0.5, 0.5) | 2.4852 | 2.4879 | 2.8001 | 5.3953 | 5.4529 | 5.6310 |
| (0.333, 0.25, −0.25) | 2.4694 | 2.5341 | 2.7501 | 5.3093 | 5.3784 | 5.4788 |
| (0.333, 0.25, 0.25) | 2.5188 | 2.5827 | 2.7635 | 5.3098 | 5.3688 | 5.4848 |
| (0.5, 0.5, 0) | 2.4918 | 2.5339 | 2.7575 | 5.3112 | 5.3737 | 5.4472 |
| (0.167, 0, 0.5) | 2.4672 | 2.5159 | 2.7938 | 5.3372 | 5.3982 | 5.5262 |
| (0.167, 0.25, 0.5) | 2.4796 | 2.5109 | 2.7925 | 5.3222 | 5.3803 | 5.5297 |
| (0.333, 0.25, 0) | 2.4865 | 2.5699 | 2.7473 | 5.3193 | 5.3777 | 5.4683 |
| (0, 0.5, 0.25) | 2.5152 | 2.5232 | 2.7875 | 5.4378 | 5.4957 | 5.7123 |
| (0.167, 0.5, 0.25) | 2.5159 | 2.5519 | 2.7871 | 5.4077 | 5.4653 | 5.6199 |
| (0.167, −0.25, 0.25) | 2.5078 | 2.5549 | 2.7838 | 5.4250 | 5.4856 | 5.6691 |
| (0, 0.25, −0.25) | 2.5164 | 2.5356 | 2.7836 | 5.3834 | 5.4412 | 5.5913 |
| (0, 0.25, 0.25) | 2.4896 | 2.5422 | 2.7830 | 5.3757 | 5.4120 | 5.5906 |
| (0, 0, 0.25) | 2.4927 | 2.5549 | 2.7789 | 5.3261 | 5.3697 | 5.5142 |
| (0, 0, 0) | 2.5010 | 2.6019 | 2.7470 | 5.3266 | 5.3574 | 5.5175 |
| (0.167, 0.25, 0.25) | 2.5105 | 2.5720 | 2.7786 | 5.3291 | 5.3726 | 5.5245 |
| (0.333, 0.5, 0.5) | 2.4860 | 2.5395 | 2.7745 | 5.3309 | 5.3992 | 5.5078 |
| (0.167, 0.25, −0.25) | 2.5048 | 2.5272 | 2.7657 | 5.3311 | 5.3957 | 5.5174 |
| (0.5, 0.25, 0.5) | 2.4969 | 2.5628 | 2.7557 | 5.3322 | 5.4076 | 5.5114 |
| (0.333, 0.5, −0.25) | 2.4676 | 2.5180 | 2.7565 | 5.3324 | 5.4033 | 5.5005 |
| (0.167, 0, 0.25) | 2.5006 | 2.5765 | 2.7763 | 5.3391 | 5.3839 | 5.5364 |
| (0.333, 0.5, 0.25) | 2.5250 | 2.5678 | 2.7734 | 5.3419 | 5.4072 | 5.5012 |
| (0.333, −0.25, 0.5) | 2.4736 | 2.5345 | 2.7733 | 5.3944 | 5.4714 | 5.6053 |
| (0.167, 0, −0.25) | 2.4824 | 2.5336 | 2.7650 | 5.3373 | 5.3899 | 5.5240 |
| (0.167, 0.5, −0.25) | 2.5070 | 2.5112 | 2.7713 | 5.3985 | 5.4658 | 5.6318 |
| (0.167, 0.25, 0) | 2.4982 | 2.5885 | 2.7492 | 5.3386 | 5.3869 | 5.5121 |
| (0.167, −0.25, −0.25) | 2.4863 | 2.5160 | 2.7698 | 5.4123 | 5.4604 | 5.6589 |
| (0.167, 0, 0) | 2.5018 | 2.5935 | 2.7433 | 5.3393 | 5.3767 | 5.5336 |
| (0.5, 0.25, 0.25) | 2.4965 | 2.5565 | 2.7506 | 5.3394 | 5.4088 | 5.5022 |
| (0.333, −0.25, 0.25) | 2.5243 | 2.5640 | 2.7675 | 5.4094 | 5.4822 | 5.6049 |
| (0.333, 0, 0.5) | 2.4673 | 2.5479 | 2.7656 | 5.3684 | 5.4388 | 5.5716 |
| (0.5, 0.25, −0.25) | 2.4957 | 2.5512 | 2.7519 | 5.3439 | 5.4129 | 5.5042 |
| (0.333, 0.5, 0) | 2.4891 | 2.5563 | 2.7557 | 5.3441 | 5.4110 | 5.5013 |
| (0.333, 0, 0.25) | 2.5146 | 2.5813 | 2.7576 | 5.3717 | 5.4279 | 5.5818 |
| (0.5, 0.25, 0) | 2.4953 | 2.5422 | 2.7470 | 5.3517 | 5.4139 | 5.4926 |
| (0, 0.5, 0) | 2.5272 | 2.5731 | 2.7561 | 5.4474 | 5.5112 | 5.7032 |
| (0.167, 0.5, 0) | 2.5138 | 2.5726 | 2.7550 | 5.4116 | 5.4798 | 5.6221 |
| (0.333, −0.25, −0.25) | 2.4611 | 2.5173 | 2.7524 | 5.3967 | 5.4648 | 5.5950 |
| (0, 0.25, 0) | 2.5155 | 2.5886 | 2.7519 | 5.3870 | 5.4253 | 5.5872 |
| (0.5, 0, 0.5) | 2.4870 | 2.5641 | 2.7485 | 5.3915 | 5.4705 | 5.6140 |
| (0.167, −0.25, 0) | 2.5182 | 2.5751 | 2.7483 | 5.4257 | 5.4707 | 5.6629 |
| (0.333, 0, −0.25) | 2.4537 | 2.5320 | 2.7464 | 5.3725 | 5.4346 | 5.5635 |
| (0.333, −0.25, 0) | 2.5052 | 2.5517 | 2.7456 | 5.4113 | 5.4749 | 5.5957 |
| (0.5, 0, 0.25) | 2.4874 | 2.5590 | 2.7417 | 5.3979 | 5.4646 | 5.6176 |
| (0.333, 0, 0) | 2.4975 | 2.5679 | 2.7373 | 5.3757 | 5.4242 | 5.5733 |
| (0.5, 0, 0) | 2.4975 | 2.5482 | 2.7353 | 5.4043 | 5.4585 | 5.6127 |

BoltzTraP2 returned 2.8124 eV for the valence band's top and 5.2963 eV for the conduction band's bottom. Their difference is a gap of 2.484 eV, against 1.908 eV in the run that relaxed the cell, which had rVV10 and other settings, and no Hubbard term. The gap is left as it is, with no hybrid's correction.

A series can swing between its points, so 40 further k-points beside the edges were calculated and kept out of the fit:

| k | V1 calculated | V1 fitted | C1 calculated | C1 fitted |
| --- | --- | --- | --- | --- |
| (−0.007, 0.007, 0.482) | 2.8051 | 2.8051 | 5.3258 | 5.3258 |
| (0.019, −0.039, 0.487) | 2.8054 | 2.8054 | 5.3285 | 5.3286 |
| (−0.047, −0.024, −0.452) | 2.8035 | 2.8037 | 5.3250 | 5.3248 |
| (0.038, −0.102, −0.412) | 2.8015 | 2.8013 | 5.3393 | 5.3402 |
| (−0.007, 0.257, 0.482) | 2.8090 | 2.8090 | 5.3768 | 5.3768 |
| (0.019, 0.211, 0.487) | 2.8072 | 2.8073 | 5.3544 | 5.3544 |
| (−0.047, 0.226, −0.452) | 2.8082 | 2.8083 | 5.3805 | 5.3812 |
| (0.038, 0.148, −0.412) | 2.8010 | 2.8006 | 5.3376 | 5.3371 |
| (−0.007, −0.493, 0.482) | 2.8123 | 2.8123 | 5.4290 | 5.4290 |
| (0.019, 0.461, 0.487) | 2.8121 | 2.8121 | 5.4253 | 5.4253 |
| (−0.047, 0.476, −0.452) | 2.8112 | 2.8114 | 5.4288 | 5.4284 |
| (0.038, 0.398, −0.412) | 2.8063 | 2.8058 | 5.4089 | 5.4093 |
| (0.159, −0.493, 0.482) | 2.8018 | 2.8020 | 5.4004 | 5.4003 |
| (0.185, 0.461, 0.487) | 2.7969 | 2.7969 | 5.3762 | 5.3765 |
| (0.12, 0.476, −0.452) | 2.8030 | 2.8025 | 5.4041 | 5.4040 |
| (0.205, 0.398, −0.412) | 2.7847 | 2.7840 | 5.3471 | 5.3475 |
| (0.159, −0.243, 0.482) | 2.8015 | 2.8017 | 5.4100 | 5.4103 |
| (0.185, −0.289, 0.487) | 2.7989 | 2.7990 | 5.4185 | 5.4179 |
| (0.12, −0.274, −0.452) | 2.8033 | 2.8030 | 5.4094 | 5.4094 |
| (0.205, −0.352, −0.412) | 2.7894 | 2.7886 | 5.4129 | 5.4120 |
| (0.326, 0.257, 0.232) | 2.7635 | 2.7633 | 5.3105 | 5.3103 |
| (0.352, 0.211, 0.237) | 2.7591 | 2.7589 | 5.3154 | 5.3166 |
| (0.286, 0.226, 0.298) | 2.7705 | 2.7706 | 5.3080 | 5.3084 |
| (0.371, 0.148, 0.338) | 2.7592 | 2.7592 | 5.3274 | 5.3303 |
| (0.326, 0.257, 0.482) | 2.7681 | 2.7682 | 5.3002 | 5.3001 |
| (0.352, 0.211, 0.487) | 2.7634 | 2.7633 | 5.3072 | 5.3081 |
| (0.286, 0.226, −0.452) | 2.7702 | 2.7699 | 5.3032 | 5.3035 |
| (0.371, 0.148, −0.412) | 2.7556 | 2.7558 | 5.3284 | 5.3307 |
| (0.326, 0.257, −0.268) | 2.7519 | 2.7518 | 5.3074 | 5.3074 |
| (0.352, 0.211, −0.263) | 2.7490 | 2.7489 | 5.3161 | 5.3168 |
| (0.286, 0.226, −0.202) | 2.7486 | 2.7494 | 5.3142 | 5.3141 |
| (0.371, 0.148, −0.162) | 2.7415 | 2.7419 | 5.3399 | 5.3418 |
| (0.493, −0.493, 0.232) | 2.7598 | 2.7597 | 5.3061 | 5.3063 |
| (−0.481, 0.461, 0.237) | 2.7579 | 2.7579 | 5.3082 | 5.3077 |
| (0.453, 0.476, 0.298) | 2.7633 | 2.7634 | 5.3065 | 5.3057 |
| (−0.462, 0.398, 0.338) | 2.7581 | 2.7585 | 5.3158 | 5.3150 |
| (0.493, −0.493, 0.482) | 2.7618 | 2.7619 | 5.3002 | 5.3001 |
| (−0.481, 0.461, 0.487) | 2.7618 | 2.7619 | 5.3024 | 5.3023 |
| (0.453, 0.476, −0.452) | 2.7617 | 2.7620 | 5.3006 | 5.3002 |
| (−0.462, 0.398, −0.412) | 2.7629 | 2.7630 | 5.3140 | 5.3150 |

Over all the bands, weighted by how near each level is to its edge, the root mean square miss is 1.6 meV. The series overshoots the calculated edges by 4 meV at most.

### Valleys and band edges

A valley is a minimum of a band's distance from the gap. Minima with a barrier of under 15 meV between them count as one valley, which is placed at a point of symmetry if it holds one, and its depth is that of its lowest point. These lie within 0.3 eV of their edge. Copies are those that symmetry makes, less any that are joined in that way, and more copies or bands hold more carriers at the same energy. Each band here holds one electron to a cell, since the two spins are counted apart.

| Carriers | k | Depth (eV) | Copies | Bands |
| --- | --- | --- | --- | --- |
| holes | (0, 0.5, 0.5) | 0.000 | 1 | 1 |
| holes | (0, 0, 0) | 0.211 | 1 | 1 |
| holes | (0, 0.5, 0) | 0.285 | 1 | 2 |
| electrons | (0.5, 0.5, 0.5) | 0.000 | 1 | 1 |
| electrons | (0, 0, 0) | 0.061 | 1 | 1 |
| electrons | (0.5, 0.5, 0) | 0.149 | 1 | 1 |
| electrons | (0.5, 0.5, 0.5) | 0.152 | 1 | 1 |
| electrons | (0.5, 0.5, 0) | 0.296 | 1 | 1 |

The highest valence band is 0.08 eV wide among the calculated points, and the lowest conduction band 0.15 eV.

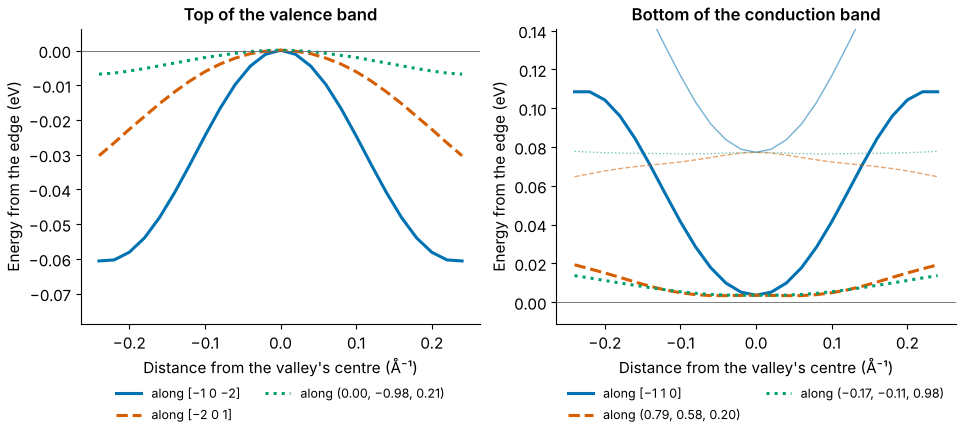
The interpolated bands of Mn2Si3S9O (F3) near each edge, in r²SCAN+U, along the three principal axes of that side's conductivity. Thick lines are the band at the edge, and thin ones any of the next three that come into view. The two panels have their own scales.

The band at the holes' edge, in eV from that edge, through k = (0, 0.5, 0.5):

| Distance (Å⁻¹) | Along [−1 0 −2] | Along [−2 0 1] | Along (0.00, −0.98, 0.21) |
| --- | --- | --- | --- |
| −0.24 | −0.0606 | −0.0303 | −0.0068 |
| −0.22 | −0.0603 | −0.0266 | −0.0065 |
| −0.20 | −0.0581 | −0.0227 | −0.0059 |
| −0.18 | −0.0540 | −0.0190 | −0.0052 |
| −0.16 | −0.0481 | −0.0153 | −0.0044 |
| −0.14 | −0.0409 | −0.0119 | −0.0036 |
| −0.12 | −0.0329 | −0.0088 | −0.0028 |
| −0.10 | −0.0246 | −0.0061 | −0.0020 |
| −0.08 | −0.0167 | −0.0039 | −0.0014 |
| −0.06 | −0.0098 | −0.0022 | −0.0008 |
| −0.04 | −0.0045 | −0.0009 | −0.0003 |
| −0.02 | −0.0011 | −0.0002 | 0.0000 |
| 0.00 | 0.0001 | 0.0001 | 0.0001 |
| 0.02 | −0.0011 | −0.0002 | 0.0000 |
| 0.04 | −0.0045 | −0.0009 | −0.0003 |
| 0.06 | −0.0098 | −0.0022 | −0.0008 |
| 0.08 | −0.0167 | −0.0039 | −0.0014 |
| 0.10 | −0.0246 | −0.0061 | −0.0020 |
| 0.12 | −0.0329 | −0.0088 | −0.0028 |
| 0.14 | −0.0409 | −0.0119 | −0.0036 |
| 0.16 | −0.0481 | −0.0153 | −0.0044 |
| 0.18 | −0.0540 | −0.0190 | −0.0052 |
| 0.20 | −0.0581 | −0.0227 | −0.0059 |
| 0.22 | −0.0603 | −0.0266 | −0.0065 |
| 0.24 | −0.0606 | −0.0303 | −0.0068 |

Its rise is its mean move away from the gap at ±0.04 Å⁻¹, and a parabola has m/mₑ = 3.81 eV Å² × k² over that rise. These masses are the fitted series' at this one point, and the next section's average over all the warm carriers. A rise that is smaller than the fit's miss of 1.6 meV gives only a rough one.

| Along | Rise (meV) | Mass (mₑ) |
| --- | --- | --- |
| [−1 0 −2] | 4.60 | 1.3 |
| [−2 0 1] | 1.00 | 6.1 |
| (0.00, −0.98, 0.21) | 0.40 | 15 |

The band at the electrons' edge, in eV from that edge, through k = (0.5, 0.5, 0.5):

| Distance (Å⁻¹) | Along [−1 1 0] | Along (0.79, 0.58, 0.20) | Along (−0.17, −0.11, 0.98) |
| --- | --- | --- | --- |
| −0.24 | 0.1085 | 0.0193 | 0.0137 |
| −0.22 | 0.1085 | 0.0172 | 0.0125 |
| −0.20 | 0.1043 | 0.0151 | 0.0112 |
| −0.18 | 0.0960 | 0.0128 | 0.0099 |
| −0.16 | 0.0844 | 0.0104 | 0.0087 |
| −0.14 | 0.0706 | 0.0082 | 0.0075 |
| −0.12 | 0.0559 | 0.0063 | 0.0064 |
| −0.10 | 0.0415 | 0.0049 | 0.0054 |
| −0.08 | 0.0285 | 0.0039 | 0.0046 |
| −0.06 | 0.0178 | 0.0034 | 0.0040 |
| −0.04 | 0.0099 | 0.0034 | 0.0037 |
| −0.02 | 0.0052 | 0.0035 | 0.0036 |
| 0.00 | 0.0036 | 0.0036 | 0.0036 |
| 0.02 | 0.0052 | 0.0035 | 0.0036 |
| 0.04 | 0.0099 | 0.0034 | 0.0037 |
| 0.06 | 0.0178 | 0.0034 | 0.0040 |
| 0.08 | 0.0285 | 0.0039 | 0.0046 |
| 0.10 | 0.0415 | 0.0049 | 0.0054 |
| 0.12 | 0.0559 | 0.0063 | 0.0064 |
| 0.14 | 0.0706 | 0.0082 | 0.0075 |
| 0.16 | 0.0844 | 0.0104 | 0.0087 |
| 0.18 | 0.0960 | 0.0128 | 0.0099 |
| 0.20 | 0.1043 | 0.0151 | 0.0112 |
| 0.22 | 0.1085 | 0.0172 | 0.0125 |
| 0.24 | 0.1085 | 0.0193 | 0.0137 |

Its rises and masses are found in the same way.

| Along | Rise (meV) | Mass (mₑ) |
| --- | --- | --- |
| [−1 1 0] | 6.30 | 0.97 |
| (0.79, 0.58, 0.20) | −0.20 | flat |
| (−0.17, −0.11, 0.98) | 0.10 | flat |

### Effective masses

The mass that counts for conduction averages over every valley and band that the carriers occupy. With one time τ between collisions, σ = ne²τ/m, so the calculated σ/τ and n give the tensor 1/m without any knowledge of τ.

For holes at 300 K, BoltzTraP2 returned these densities and conductivities, with σ/τ in 10¹⁶ S/(m s):

| Fermi level into the band (eV) | Holes per cm³ | xx | xy | xz | yy | yz | zz |
| --- | --- | --- | --- | --- | --- | --- | --- |
| −0.250 | 1.02×10¹⁶ | 0.0041 | 0.0006 | 0.0027 | 0.0005 | 0.0010 | 0.0051 |
| −0.230 | 2.20×10¹⁶ | 0.0088 | 0.0013 | 0.0059 | 0.0011 | 0.0023 | 0.0111 |
| −0.210 | 4.78×10¹⁶ | 0.0192 | 0.0027 | 0.0127 | 0.0024 | 0.0049 | 0.0241 |
| −0.190 | 1.04×10¹⁷ | 0.0415 | 0.0059 | 0.0276 | 0.0053 | 0.0106 | 0.0522 |
| −0.170 | 2.24×10¹⁷ | 0.0900 | 0.0128 | 0.0598 | 0.0114 | 0.0230 | 0.1132 |
| −0.150 | 4.86×10¹⁷ | 0.1948 | 0.0277 | 0.1295 | 0.0247 | 0.0497 | 0.2450 |
| −0.130 | 1.05×10¹⁸ | 0.4212 | 0.0600 | 0.2800 | 0.0535 | 0.1075 | 0.5298 |
| −0.110 | 2.27×10¹⁸ | 0.9081 | 0.1293 | 0.6035 | 0.1154 | 0.2318 | 1.1423 |
| −0.090 | 4.90×10¹⁸ | 1.9451 | 0.2774 | 1.2929 | 0.2476 | 0.4967 | 2.4481 |
| −0.070 | 1.05×10¹⁹ | 4.1108 | 0.5878 | 2.7331 | 0.5252 | 1.0509 | 5.1796 |
| −0.050 | 2.21×10¹⁹ | 8.4503 | 1.2149 | 5.6207 | 1.0882 | 2.1651 | 10.6721 |
| −0.030 | 4.53×10¹⁹ | 16.4525 | 2.3906 | 10.9533 | 2.1548 | 4.2345 | 20.8753 |
| −0.010 | 8.82×10¹⁹ | 29.0638 | 4.3034 | 19.3836 | 3.9403 | 7.5441 | 37.1981 |

Between those rows, the 1.0×10¹⁷ holes per cm³ of a net doping of 10¹⁷ have this σ/τ, in the same unit:

```
    0.040119     0.005708     0.026663
    0.005708     0.005091     0.010235
    0.026663     0.010235     0.050445
```

Dividing by ne²/mₑ = 0.2818, also in that unit, gives 1/m in 1/mₑ:

```
    0.14237     0.02026     0.09462
    0.02026     0.01807     0.03632
    0.09462     0.03632     0.17901
```

Its principal masses are 3.8 along [1 0 2], 15 along [2 0 −1] and over 30 along (0.00, 0.98, −0.21). The conductivity mass of grains side by side is their harmonic mean, 8.84 mₑ. The Fermi level lies 0.191 eV from the edge, inside the gap, where one parabolic band of free electrons would hold 1.56×10¹⁶ per cm³. The density-of-states mass is therefore (1.00×10¹⁷/1.56×10¹⁶)^(2/3) = 3.45 mₑ.

With four different tenths of the k-points left out of the fit, though never the two at the edges, the conductivity mass is 8.958, 9.002, 9.090 and 8.879. Its largest change, 0.25 mₑ, is taken as the error from the sampling.

For electrons at 300 K, BoltzTraP2 returned these densities and conductivities, with σ/τ in 10¹⁶ S/(m s):

| Fermi level into the band (eV) | Electrons per cm³ | xx | xy | xz | yy | yz | zz |
| --- | --- | --- | --- | --- | --- | --- | --- |
| −0.244 | 1.15×10¹⁶ | 0.0109 | −0.0129 | 0.0002 | 0.0187 | −0.0001 | 0.0007 |
| −0.224 | 2.48×10¹⁶ | 0.0235 | −0.0279 | 0.0005 | 0.0405 | −0.0002 | 0.0015 |
| −0.204 | 5.39×10¹⁶ | 0.0510 | −0.0605 | 0.0011 | 0.0878 | −0.0005 | 0.0033 |
| −0.184 | 1.17×10¹⁷ | 0.1105 | −0.1310 | 0.0025 | 0.1902 | −0.0011 | 0.0073 |
| −0.164 | 2.53×10¹⁷ | 0.2394 | −0.2839 | 0.0053 | 0.4121 | −0.0024 | 0.0157 |
| −0.144 | 5.48×10¹⁷ | 0.5183 | −0.6147 | 0.0115 | 0.8925 | −0.0051 | 0.0340 |
| −0.124 | 1.19×10¹⁸ | 1.1209 | −1.3297 | 0.0248 | 1.9308 | −0.0111 | 0.0735 |
| −0.104 | 2.56×10¹⁸ | 2.4178 | −2.8696 | 0.0533 | 4.1673 | −0.0240 | 0.1581 |
| −0.084 | 5.50×10¹⁸ | 5.1859 | −6.1608 | 0.1133 | 8.9503 | −0.0514 | 0.3376 |
| −0.064 | 1.17×10¹⁹ | 10.9930 | −13.0855 | 0.2355 | 19.0247 | −0.1090 | 0.7087 |
| −0.044 | 2.46×10¹⁹ | 22.7549 | −27.1946 | 0.4683 | 39.5985 | −0.2259 | 1.4393 |
| −0.024 | 4.97×10¹⁹ | 45.0393 | −54.2272 | 0.8582 | 79.1966 | −0.4504 | 2.7516 |
| −0.004 | 9.50×10¹⁹ | 82.7380 | −100.8200 | 1.3794 | 148.0080 | −0.8518 | 4.7917 |

Between those rows, the 1.0×10¹⁷ electrons per cm³ of a net doping of 10¹⁷ have this σ/τ, in the same unit:

```
    0.094655    -0.112253     0.002104
   -0.112253     0.162971    -0.000939
    0.002104    -0.000939     0.006214
```

Dividing by ne²/mₑ = 0.2818, also in that unit, gives 1/m in 1/mₑ:

```
    0.33590    -0.39835     0.00747
   -0.39835     0.57833    -0.00333
    0.00747    -0.00333     0.02205
```

Its principal masses are 1.1 along [−1 1 0], 24 along (0.79, 0.58, 0.20) and over 30 along (−0.17, −0.11, 0.98). The conductivity mass of grains side by side is their harmonic mean, 3.20 mₑ. The Fermi level lies 0.188 eV from the edge, inside the gap, where one parabolic band of free electrons would hold 1.75×10¹⁶ per cm³. The density-of-states mass is therefore (1.00×10¹⁷/1.75×10¹⁶)^(2/3) = 3.19 mₑ.

With four different tenths of the k-points left out of the fit, though never the two at the edges, the conductivity mass is 3.217, 3.198, 3.181 and 3.187. Its largest change, 0.023 mₑ, is taken as the error from the sampling. BoltzTraP2's four fits and sums, for both carriers, took 12 s on 4 CPUs (AMD EPYC).

Hotter carriers reach further from the edge, where a band is no longer a parabola and other valleys begin:

| Carriers | T (K) | Lightest | Middle | Heaviest | Conductivity mass | Density-of-states mass |
| --- | --- | --- | --- | --- | --- | --- |
| holes | 300 | 3.79 | 15.3 | over 30 | 8.84 | 3.45 |
| holes | 600 | 7.94 | 29.4 | over 30 | 18.0 | 2.77 |
| holes | 900 | 12.1 | over 30 | over 30 | 25.6 | 2.37 |
| electrons | 300 | 1.14 | 24.1 | over 30 | 3.20 | 3.19 |
| electrons | 600 | 1.65 | over 30 | over 30 | 4.62 | 2.90 |
| electrons | 900 | 2.15 | 26.9 | over 30 | 5.87 | 2.68 |

### Polarons

A carrier in a polar crystal polarises the ions round it, and drags that cloud along. The coupling comes from the gap between the electronic permittivity ε∞ and the static one ε₀, which were calculated with the infrared response:

```
    4.096    -0.242     0.253
   -0.242     3.884     0.010
    0.253     0.010     4.204
```

```
    7.145    -0.253    -0.072
   -0.253     5.694     0.690
   -0.072     0.690     7.116
```

For long waves along x, y and z the longitudinal modes are the zeros of ε(ω), and each contributes a part of 1/ε∞ − 1/ε₀, here divided by three for the mean over the directions. The strongest are:

| Wave along | Energy (meV) | Frequency (THz) | Part of 1/ε∞ − 1/ε₀ |
| --- | --- | --- | --- |
| x | 74.9 | 18.12 | 0.0041 |
| y | 138.7 | 33.53 | 0.0030 |
| z | 70.7 | 17.10 | 0.0026 |
| x | 9.6 | 2.31 | 0.0025 |
| x | 60.8 | 14.70 | 0.0025 |
| x | 10.2 | 2.46 | 0.0023 |
| z | 39.0 | 9.43 | 0.0017 |
| z | 65.6 | 15.85 | 0.0016 |
| z | 73.9 | 17.87 | 0.0014 |
| y | 74.0 | 17.90 | 0.0014 |
| z | 23.5 | 5.67 | 0.0014 |
| y | 68.4 | 16.53 | 0.0014 |
| x | 31.4 | 7.59 | 0.0012 |
| y | 39.1 | 9.45 | 0.0012 |
| z | 64.4 | 15.57 | 0.0011 |
| y | 36.7 | 8.88 | 0.0011 |
| y | 12.2 | 2.96 | 0.0010 |
| y | 51.4 | 12.43 | 0.0010 |
| x | 68.1 | 16.47 | 0.0010 |
| x | 12.2 | 2.96 | 0.0010 |
| y | 18.8 | 4.55 | 0.0010 |
| z | 9.5 | 2.29 | 0.0010 |
| z | 36.6 | 8.86 | 0.0010 |
| y | 41.2 | 9.96 | 0.0009 |
| z | 44.9 | 10.85 | 0.0009 |
| y | 69.9 | 16.89 | 0.0009 |
| x | 38.9 | 9.42 | 0.0008 |
| y | 70.3 | 16.99 | 0.0008 |
| z | 15.0 | 3.63 | 0.0008 |
| x | 53.8 | 13.01 | 0.0007 |

All of them add up to 0.0945. They are replaced by the one phonon that a slow carrier would absorb as often, which is 26.3 meV at 300 K.

For holes, with their conductivity mass at 300 K, Fröhlich's coupling is α = (1/ε∞ − 1/ε₀) √(m Ry/ħω) = 0.0945 × √(8.84 × 13.606/0.0263) = 6.38. Feynman's model ties the carrier by a spring to a second particle that stands for the cloud, and chooses its two frequencies v and w, in units of ω, to make the energy least. At 0 K they are 5.03 and 1.77, which binds the polaron by 190 meV. At 300 K the free energy is least for 11.16 and 4.46. The length √(ħ/mω) is 5.7 Å, so the radius is 5.7 × √(3v/(2(v² − w²))) = 2.3 Å. That is under 5 Å, no more than a few bonds, so the continuum fails: its binding isn't to be believed, and its mass and mobility aren't given. Such a carrier is likely to trap itself on one site and move by hopping.

For electrons, with their conductivity mass at 300 K, Fröhlich's coupling is α = (1/ε∞ − 1/ε₀) √(m Ry/ħω) = 0.0945 × √(3.20 × 13.606/0.0263) = 3.84. Feynman's model ties the carrier by a spring to a second particle that stands for the cloud, and chooses its two frequencies v and w, in units of ω, to make the energy least. At 0 K they are 3.62 and 2.40, which binds the polaron by 107 meV. At 300 K the free energy is least for 8.70 and 5.47. The length √(ħ/mω) is 9.5 Å, so the radius is 9.5 × √(3v/(2(v² − w²))) = 5.1 Å. That is only a few atoms, so the continuum is marginal. The mass rises by a factor of about (v/w)² = 2.54, and Hellwarth and Biaggio's formula gives a mobility of 1.4 cm²/(V s).

| Carriers | T (K) | Phonon (meV) | α | v | w | Radius (Å) | Mobility (cm²/(V s)) |
| --- | --- | --- | --- | --- | --- | --- | --- |
| holes | 300 | 26.3 | 6.38 | 11.16 | 4.46 | 2.3 | none |
| holes | 600 | 27.6 | 6.24 | 17.28 | 9.52 | 2.0 | none |
| holes | 900 | 27.6 | 6.23 | 23.90 | 15.00 | 1.8 | none |
| electrons | 300 | 26.3 | 3.84 | 8.70 | 5.47 | 5.1 | 1.4 |
| electrons | 600 | 27.6 | 3.76 | 14.82 | 10.75 | 4.3 | none |
| electrons | 900 | 27.6 | 3.75 | 21.25 | 16.43 | 3.9 | none |

The model takes one round, parabolic band, with its mass at 300 K in every row, and one phonon, and leaves out the short-range pull of the lattice, which can trap a carrier even where the radius is large.

### The undoped crystal, and its dopants

A band holds carriers as N = 2(m kT/2πħ²)^(3/2) levels at its edge would, with m the density-of-states mass above. Heat then excites nᵢ = √(N_c N_v) exp(−E_g/2kT) of each kind. The gap is 2.484 eV, as these bands have it, and is kept at its value for atoms at rest.

| T (K) | N_c (per cm³) | N_v (per cm³) | E_g/2kT | nᵢ (per cm³) | Fermi level above the valence top (eV) |
| --- | --- | --- | --- | --- | --- |
| 300 | 1.43×10²⁰ | 1.61×10²⁰ | 48.04 | 0.208 | 1.243 |
| 600 | 3.51×10²⁰ | 3.26×10²⁰ | 24.02 | 1.25×10¹⁰ | 1.240 |
| 900 | 5.73×10²⁰ | 4.75×10²⁰ | 16.01 | 5.79×10¹³ | 1.235 |

A singly charged acceptor that kept the band's shape would hold one of its holes as a hydrogen atom does. With the mean static permittivity of 6.652, it is bound by 13.606 eV × 8.84/6.652² = 2720 meV, at a radius of 0.529 Å × 6.652/8.84 = 0.40 Å. That is under 5 Å, too small for this picture, so the real level depends on the dopant and is likely to be deep.

A singly charged donor that kept the band's shape would hold one of its electrons as a hydrogen atom does. With the mean static permittivity of 6.652, it is bound by 13.606 eV × 3.20/6.652² = 985 meV, at a radius of 0.529 Å × 6.652/3.20 = 1.1 Å. That is under 5 Å, too small for this picture, so the real level depends on the dopant and is likely to be deep.

### Limits

A mass's error bar is its largest change when a tenth of the k-points is left out of the fit. That covers the sampling alone, and not the functional or the model. Any open shell's filling is the one in which the run settled, and wasn't compared with others. No Boltzmann mobility is given. Moments that heat has disordered would scatter the carriers and change their bands, which this calculation leaves out. Whether the crystal can be doped is a question for its defects.

## Thermoelectric transport in Mn2Si3S9O (F3)

The bands are VASP's, in r²SCAN, with a Hubbard U where the polymorph has one.

The values are those of state F3-1, which stands for the polymorph. The bands, and any rates of scattering, are those of the calculation of the carriers.

### From the bands alone

The Seebeck coefficient S is the mean entropy that a carrier takes with it, over its charge. It depends on how the time between collisions changes with energy, and not on its size, so with few carriers, all of one kind, the bands nearly settle it. Rigid bands are filled to each doping. Two simple models show how much it hangs on the scattering: one time for all carriers, and a rate in proportion to the density of states, as sound waves give. σ/τ is the conductivity for each second of that one time. A mean S is tr(σS)/tr σ, in which each direction counts by its conductivity, so off-diagonal terms can put it outside the three entries shown. The second model's rate can turn the sign of S, which is that model's doing and no prediction. Where heat excites about as many carriers as the doping gives, electrons and holes cancel in S, which then hangs on the gap and on the ratio of their times.

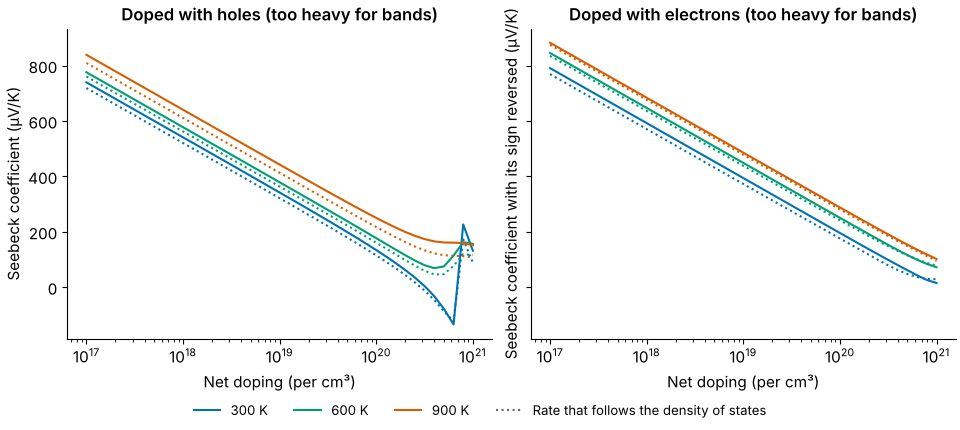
The Seebeck coefficient of Mn2Si3S9O (F3) from its bands alone, for grains side by side. Solid lines give every carrier the same time between collisions, and dotted ones a rate of scattering in proportion to the density of states. Where the carriers are too heavy for bands, the values are only formal.

With holes, which are too heavy for band transport, so that these are formal values, BoltzTraP2's sums give the following, with S in μV/K:

| T (K) | Net doping per cm³ | Fermi level into the band (eV) | S xx | S yy | S zz | Mean S | Mean S in the second model | σ/τ (S/(m s)) |
| --- | --- | --- | --- | --- | --- | --- | --- | --- |
| 300 | 10¹⁷ | −0.191 | +735 | +770 | +743 | +740 | +719 | 3.19×10¹⁴ |
| 300 | 3×10¹⁷ | −0.162 | +640 | +676 | +649 | +645 | +624 | 9.56×10¹⁴ |
| 300 | 10¹⁸ | −0.131 | +537 | +572 | +545 | +541 | +521 | 3.18×10¹⁵ |
| 300 | 3×10¹⁸ | −0.103 | +442 | +477 | +450 | +446 | +426 | 9.51×10¹⁵ |
| 300 | 10¹⁹ | −0.071 | +337 | +373 | +345 | +342 | +322 | 3.13×10¹⁶ |
| 300 | 3×10¹⁹ | −0.042 | +241 | +278 | +249 | +245 | +225 | 9.00×10¹⁶ |
| 300 | 10²⁰ | −0.006 | +129 | +170 | +137 | +134 | +115 | 2.58×10¹⁷ |
| 300 | 3×10²⁰ | +0.037 | +5 | +53 | +15 | +11 | −5 | 4.61×10¹⁷ |
| 300 | 10²¹ | +0.238 | +187 | +122 | +120 | +132 | +88 | 1.09×10¹⁸ |
| 600 | 10¹⁷ | −0.418 | +774 | +816 | +793 | +776 | +761 | 1.56×10¹⁴ |
| 600 | 3×10¹⁷ | −0.361 | +680 | +722 | +698 | +681 | +666 | 4.69×10¹⁴ |
| 600 | 10¹⁸ | −0.299 | +576 | +618 | +595 | +578 | +562 | 1.56×10¹⁵ |
| 600 | 3×10¹⁸ | −0.242 | +481 | +523 | +500 | +483 | +468 | 4.67×10¹⁵ |
| 600 | 10¹⁹ | −0.179 | +377 | +420 | +396 | +379 | +363 | 1.54×10¹⁶ |
| 600 | 3×10¹⁹ | −0.121 | +281 | +325 | +301 | +283 | +268 | 4.47×10¹⁶ |
| 600 | 10²⁰ | −0.053 | +175 | +222 | +198 | +177 | +161 | 1.33×10¹⁷ |
| 600 | 3×10²⁰ | +0.024 | +80 | +138 | +116 | +83 | +63 | 2.77×10¹⁷ |
| 600 | 10²¹ | +0.198 | +176 | +186 | +145 | +157 | +115 | 8.05×10¹⁷ |
| 900 | 10¹⁷ | −0.657 | +839 | +916 | +865 | +839 | +810 | 1.10×10¹⁴ |
| 900 | 3×10¹⁷ | −0.571 | +744 | +821 | +770 | +744 | +715 | 3.30×10¹⁴ |
| 900 | 10¹⁸ | −0.478 | +640 | +717 | +666 | +641 | +611 | 1.10×10¹⁵ |
| 900 | 3×10¹⁸ | −0.393 | +546 | +623 | +572 | +546 | +517 | 3.30×10¹⁵ |
| 900 | 10¹⁹ | −0.299 | +442 | +520 | +469 | +443 | +413 | 1.09×10¹⁶ |
| 900 | 3×10¹⁹ | −0.212 | +348 | +427 | +375 | +349 | +319 | 3.21×10¹⁶ |
| 900 | 10²⁰ | −0.112 | +248 | +330 | +276 | +250 | +217 | 9.99×10¹⁶ |
| 900 | 3×10²⁰ | −0.007 | +171 | +260 | +199 | +176 | +136 | 2.52×10¹⁷ |
| 900 | 10²¹ | +0.158 | +154 | +214 | +144 | +152 | +107 | 7.53×10¹⁷ |

With four different tenths of the k-points left out of the fit, the mean S at 300 K and 10¹⁹ holes per cm³ is +341.1, +341.5, +342.3 and +341.4.

With electrons, which are too heavy for band transport, so that these are formal values, BoltzTraP2's sums give the following, with S in μV/K:

| T (K) | Net doping per cm³ | Fermi level into the band (eV) | S xx | S yy | S zz | Mean S | Mean S in the second model | σ/τ (S/(m s)) |
| --- | --- | --- | --- | --- | --- | --- | --- | --- |
| 300 | 10¹⁷ | −0.188 | −752 | −816 | −755 | −791 | −769 | 8.79×10¹⁴ |
| 300 | 3×10¹⁷ | −0.159 | −658 | −722 | −660 | −696 | −675 | 2.64×10¹⁵ |
| 300 | 10¹⁸ | −0.128 | −554 | −618 | −557 | −593 | −571 | 8.79×10¹⁵ |
| 300 | 3×10¹⁸ | −0.100 | −459 | −523 | −462 | −498 | −476 | 2.63×10¹⁶ |
| 300 | 10¹⁹ | −0.068 | −356 | −419 | −359 | −394 | −373 | 8.74×10¹⁶ |
| 300 | 3×10¹⁹ | −0.038 | −263 | −324 | −267 | −299 | −279 | 2.59×10¹⁷ |
| 300 | 10²⁰ | −0.002 | −166 | −220 | −171 | −196 | −176 | 8.23×10¹⁷ |
| 300 | 3×10²⁰ | +0.041 | −100 | −122 | −99 | −103 | −83 | 2.13×10¹⁸ |
| 300 | 10²¹ | +0.126 | −113 | −20 | −8 | −15 | −29 | 3.81×10¹⁸ |
| 600 | 10¹⁷ | −0.422 | −891 | −859 | −827 | −846 | −835 | 6.11×10¹⁴ |
| 600 | 3×10¹⁷ | −0.365 | −797 | −764 | −733 | −751 | −740 | 1.83×10¹⁵ |
| 600 | 10¹⁸ | −0.303 | −693 | −660 | −629 | −647 | −637 | 6.10×10¹⁵ |
| 600 | 3×10¹⁸ | −0.246 | −598 | −566 | −534 | −553 | −542 | 1.83×10¹⁶ |
| 600 | 10¹⁹ | −0.183 | −495 | −462 | −431 | −449 | −438 | 6.07×10¹⁶ |
| 600 | 3×10¹⁹ | −0.125 | −403 | −367 | −337 | −354 | −344 | 1.80×10¹⁷ |
| 600 | 10²⁰ | −0.059 | −305 | −262 | −234 | −251 | −241 | 5.80×10¹⁷ |
| 600 | 3×10²⁰ | +0.011 | −227 | −166 | −143 | −157 | −152 | 1.56×10¹⁸ |
| 600 | 10²¹ | +0.122 | −153 | −68 | −47 | −72 | −78 | 3.71×10¹⁸ |
| 900 | 10¹⁷ | −0.671 | −955 | −885 | −874 | −883 | −875 | 4.80×10¹⁴ |
| 900 | 3×10¹⁷ | −0.586 | −861 | −791 | −779 | −788 | −780 | 1.44×10¹⁵ |
| 900 | 10¹⁸ | −0.493 | −757 | −687 | −675 | −684 | −677 | 4.80×10¹⁵ |
| 900 | 3×10¹⁸ | −0.407 | −662 | −592 | −581 | −590 | −582 | 1.44×10¹⁶ |
| 900 | 10¹⁹ | −0.313 | −559 | −488 | −477 | −486 | −478 | 4.78×10¹⁶ |
| 900 | 3×10¹⁹ | −0.227 | −465 | −393 | −383 | −391 | −384 | 1.42×10¹⁷ |
| 900 | 10²⁰ | −0.130 | −363 | −289 | −280 | −288 | −281 | 4.63×10¹⁷ |
| 900 | 3×10²⁰ | −0.032 | −272 | −194 | −190 | −195 | −189 | 1.29×10¹⁸ |
| 900 | 10²¹ | +0.106 | −171 | −92 | −111 | −102 | −95 | 3.46×10¹⁸ |

With four different tenths of the k-points left out of the fit, the mean S at 300 K and 10¹⁹ electrons per cm³ is −392.8, −393.4, −393.4 and −393.0.

### Limits

The error bar on a Seebeck coefficient from the bands alone is its largest change when a tenth of the k-points is left out of the fit. That covers the sampling alone, and not the functional or the model. U − J is 1.8 eV on Mn d, as fixed by matching HSE06's moment in this compound. The moments were started opposed, as in the lowest of the calculated orders, and the cell ended with 0.0 μB. That state is kept at every temperature. Any open shell's filling is the one in which the run settled, and wasn't compared with others. No power factor is given. Moments that heat has disordered would scatter the carriers and change their bands, which this calculation leaves out. The holes are so heavy that they may hop, and the Seebeck coefficient of a band then doesn't apply. The electrons are so heavy that they may hop, and the Seebeck coefficient of a band then doesn't apply. The bands are taken as rigid, and as they are at 0 K. Whether the crystal can be doped so far, or survives these temperatures, isn't decided here.

## The gap against temperature of Mn2Si3S9O in polymorph F3

Structure: F3-1 (P1), 60 atoms; these results are for that ordering alone
Spins: collinear, with opposed sublattices (Mn↑, Mn↓, Mn↑, Mn↓, Mn↑, Mn↓, Mn↑, Mn↓), held fully ordered at every temperature; U − J: Mn 1.8 eV, from the calculation of the Hubbard U

Atoms move even at 0 K, and that moves the band edges. The shift is found here by freezing the motion. In a supercell every phonon is given its root mean square amplitude at a temperature, with a random sign, and DFT gives the levels of that one arrangement. Each pattern of signs is calculated forward and reversed, which cancels every term that is odd in the displacements, and several patterns show how much is left of the cross terms between modes. The same signs serve at every temperature. Freezing the atoms is sound between levels that lie far more than a phonon's energy apart, and is rough for closer ones.

The levels are from VASP with r²SCAN+rVV10+U at a cutoff of 500 eV. The density is summed at the one wave vector (¼, ¼, ¼) of the supercell, which can split degenerate levels a little, and the wave vectors of the band edges are added with no weight. The weighted point alone sets the Fermi level, so the occupations that VASP prints at the others mean nothing, and the edges are found by counting bands. Only differences from the same supercell at rest are used. A single edge's shift is measured from the cell's mean electrostatic potential, and only the gap's is free of that reference.

### The magnetic state

The crystal's own cell was first run in r²SCAN+rVV10+U with its moment free, at 600 eV and on a 3×2×2 mesh. VASP's last line, and its levels at the edges, were:

```
   1 F= -.58680203E+03 E0= -.58680203E+03  d E =-.315498E-11  mag=    -0.0000
 spin component 2
 k-point     7 :       0.0000    0.5000    0.5000
  band No.  band energies     occupation
    203       2.4856      1.00000
    204       2.8027      1.00000
    205       5.4531      0.00000
    206       5.7328      0.00000
 spin component 1
 k-point     5 :       0.0000    0.0000    0.5000
  band No.  band energies     occupation
    203       2.4029      1.00000
    204       2.4915      1.00000
    205       5.2936      0.00000
    206       5.4742      0.00000
```

The moments within the atoms' spheres, in μB, are +4.29 on Mn, −4.26 on Mn, +4.28 on Mn, −4.27 on Mn, +4.29 on Mn, −4.26 on Mn, +4.29 on Mn and −4.26 on Mn, and the gap is 2.491 eV. Every supercell is held at this cell's net moment, 0 μB for each cell in it, and takes these edges' wave vectors. The supercells' energies can't be compared with this one, as their cutoff and wave vectors differ.

### The supercells and their phonons

A displaced supercell samples only the phonons whose waves fit it, so it should be wide in every direction. Among the multiples of the cell of its size, the roundest was taken. There is no smaller one to check it against.

| Supercell | Atoms | Rows, in the cell's vectors | Lengths (Å) | Volume (Å³) |
| --- | --- | --- | --- | --- |
| Main | 60 | 1 0 0; 0 1 0; 0 0 1 | 9.63, 11.67, 13.26 | 1375 |

The phonons come from PET-MAD, a potential learned from r²SCAN, which is the one meant here unless another is named, by displacements of 0.02 Å at DFT's lattice. Relaxed in it, the atoms moved by up to 1.29 Å, to another structure, so its curvatures were taken at DFT's own positions, where its forces reach 2.07 eV/Å. All of that took 72 s of wall time on 16 virtual x86-64 CPUs (AMD EPYC), loading included. The main supercell has 177 modes besides the translations, of which 6 lie under 0.25 THz or are imaginary and are given no amplitude. Their frequencies in THz are:

```
2.98i 2.77i 2.70i 2.50i 1.80i 0.28i 0.86 1.08 1.16 1.28 1.32 1.34 1.43 1.55 1.60 1.68
1.82 1.87 1.98 2.03 2.13 2.27 2.32 2.35 2.42 2.48 2.55 2.63 2.67 2.77 2.88 2.96
3.04 3.13 3.19 3.25 3.33 3.35 3.41 3.49 3.50 3.62 3.66 3.67 3.75 3.80 3.82 3.89
3.97 4.04 4.05 4.12 4.19 4.25 4.27 4.29 4.37 4.44 4.47 4.56 4.60 4.65 4.69 4.84
4.89 4.95 5.03 5.14 5.25 5.32 5.41 5.46 5.52 5.54 5.59 5.67 5.70 5.77 5.82 5.88
5.91 5.93 6.06 6.13 6.19 6.27 6.30 6.35 6.42 6.46 6.53 6.63 6.67 6.74 6.78 6.81
6.87 6.91 6.94 7.02 7.05 7.10 7.22 7.27 7.34 7.43 7.55 7.60 7.67 7.71 7.80 7.82
7.90 8.21 8.60 8.82 8.88 9.02 9.05 9.08 9.13 10.91 10.95 11.09 11.16 11.22 11.30 11.74
11.79 12.06 12.24 12.34 12.53 12.79 12.86 13.02 13.02 13.49 13.88 13.91 14.06 14.32 14.40 14.58
14.68 15.10 15.13 15.23 15.27 15.44 15.59 15.63 15.76 15.82 15.88 15.91 15.92 16.30 16.37 16.48
16.51 16.66 16.67 16.75 16.79 17.44 17.45 17.57 17.65 19.35 19.46 19.51 19.65 31.45 32.15 32.44
32.63
```

A mode of angular frequency ω has the mean square amplitude σ² = (ħ/2ω) coth(ħω/2kT), in coordinates weighted by the square root of the mass. Summed over the modes, that gives each element's root mean square displacement along one axis, in pm:

| T (K) | O | Si | S | Mn |
| --- | --- | --- | --- | --- |
| 0 | 6.8 | 4.8 | 5.8 | 4.9 |
| 75 | 8.3 | 5.7 | 7.2 | 6.3 |
| 150 | 10.5 | 7.0 | 9.2 | 8.3 |
| 300 | 14.2 | 9.4 | 12.6 | 11.4 |
| 600 | 19.8 | 13.1 | 17.7 | 16.1 |

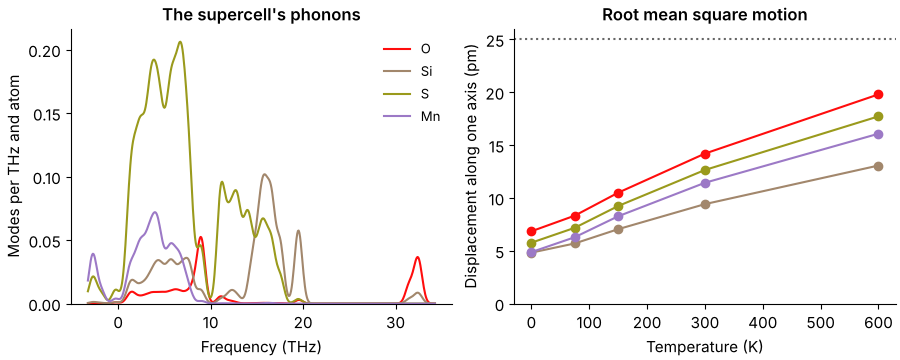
The phonons from which the supercell of 60 atoms is displaced, divided among the elements by their shares of each mode's kinetic energy (left), and each element's harmonic motion (right). Temperatures at which any element passes the dotted line aren't used.

Harmonic motion is taken as a guide only up to 25 pm, and the supercells are displaced as at 0, 300 and 600 K.

### The main supercell, of 60 atoms

At rest its 408 electrons fill 204 and 204 bands in the two spins. VASP's settings, its cycles and its levels round the gap were:

```
ENCUT = 500
EDIFF = 1.8e-05
NBANDS = 258
ISMEAR = 0
SIGMA = 0.02
ISPIN = 2
NUPDOWN = 0
LDAU = True
LDAUL = -1 -1 -1 2
LDAUU = 0.0 0.0 0.0 1.8
METAGGA = R2SCAN
LUSE_VDW = True
BPARAM = 11.95
CPARAM = 0.0093
ISYM = -1
```

```
       N       E                     dE             d eps       ncg     rms          rms(c)
DAV:   1     0.603176261474E+04    0.60318E+04   -0.16115E+05  3560   0.147E+03
DAV:   2     0.820363003935E+03   -0.52114E+04   -0.49707E+04  4910   0.866E+02
DAV:   3    -0.418749518289E+03   -0.12391E+04   -0.11524E+04  6230   0.510E+02
DAV:   4    -0.671639489251E+03   -0.25289E+03   -0.24255E+03  6240   0.336E+02
DAV:   5    -0.711802544498E+03   -0.40163E+02   -0.38946E+02  6240   0.167E+02
DAV:   6    -0.719091622648E+03   -0.72891E+01   -0.70386E+01  6240   0.558E+01    0.589E+01
DAV:   7    -0.581010147786E+03    0.13808E+03   -0.27062E+02  5820   0.113E+02    0.325E+01
DAV:   8    -0.585137685391E+03   -0.41275E+01   -0.36348E+01  6080   0.383E+01    0.235E+01
DAV:   9    -0.585879521549E+03   -0.74184E+00   -0.16602E+01  6000   0.246E+01    0.122E+01
DAV:  10    -0.586510930599E+03   -0.63141E+00   -0.76923E+00  5410   0.211E+01    0.595E+00
DAV:  11    -0.586667206894E+03   -0.15628E+00   -0.11054E+00  5860   0.104E+01    0.261E+00
DAV:  12    -0.586619338234E+03    0.47869E-01   -0.54977E-01  5960   0.413E+00    0.125E+00
DAV:  13    -0.586626044118E+03   -0.67059E-02   -0.12843E-01  5630   0.295E+00    0.681E-01
DAV:  14    -0.586629461224E+03   -0.34171E-02   -0.21491E-02  5970   0.781E-01    0.411E-01
DAV:  15    -0.586628721169E+03    0.74005E-03   -0.13038E-02  5830   0.862E-01    0.159E-01
DAV:  16    -0.586629296066E+03   -0.57490E-03   -0.46677E-03  5570   0.292E-01    0.120E-01
DAV:  17    -0.586629237922E+03    0.58144E-04   -0.61758E-04  5450   0.202E-01    0.700E-02
DAV:  18    -0.586629223623E+03    0.14299E-04   -0.39185E-04  4880   0.133E-01    0.284E-02
DAV:  19    -0.586629250307E+03   -0.26684E-04   -0.15164E-04  3790   0.615E-02    0.191E-02
DAV:  20    -0.586629274265E+03   -0.23958E-04   -0.21038E-05  2720   0.620E-02    0.104E-02
DAV:  21    -0.586629287346E+03   -0.13082E-04   -0.22363E-05  2750   0.444E-02
   1 F= -.58662929E+03 E0= -.58662929E+03  d E =-.527514E-44  mag=     0.0000
```

```
 spin component 2
 k-point     2 :       0.0000   -0.5000   -0.5000
  band No.  band energies     occupation
    199       2.1543      1.00000
    200       2.2316      1.00000
    201       2.3087      1.00000
    202       2.4166      1.00000
    203       2.4881      1.00000
    204       2.8043      1.00000
    205       5.4544      0.00000
    206       5.7350      0.00000
    207       5.7666      0.00000
    208       5.7709      0.00000
    209       5.9360      0.00000
    210       5.9870      0.00000
 spin component 1
 k-point     1 :       0.2500    0.2500    0.2500
  band No.  band energies     occupation
    199       2.2634      1.00000
    200       2.3541      1.00000
    201       2.3613      1.00000
    202       2.4160      1.00000
    203       2.5121      1.00000
    204       2.5749      1.00000
    205       5.2836      0.00000
    206       5.4679      0.00000
    207       5.6077      0.00000
    208       5.7044      0.00000
    209       5.7992      0.00000
    210       5.8445      0.00000
```

In the supercell's zone the valence edge lies at (0, −0.5, −0.5) in spin 2, and the conduction edge at (0.25, 0.25, 0.25) in spin 1. The gap at rest is 5.2836 − 2.8043 = 2.4793 eV, the energy is −586.6293 eV, and the root mean square force 0.051 eV/Å.

Vibrations mix levels that are closer than a phonon's energy, which here reaches 135 meV. So each edge is followed as the mean of a group of levels, cut off at the widest spacing that starts within 100 meV of the edge and ends beyond 35 meV. That is one level for the valence edge, at 2.8043 eV, and one level for the conduction edge, at 5.2836 eV. Their separation at rest is 2.4793 eV, and its change is taken as the gap's shift.

#### Main supercell at 0 K

Pattern 1, forward: 21 cycles, energy −584.8898 eV, root mean square force 0.700 eV/Å.

```
 spin component 2
 k-point     2 :       0.0000   -0.5000   -0.5000
  band No.  band energies     occupation
    199       2.2540      1.00000
    200       2.2703      1.00000
    201       2.3618      1.00000
    202       2.5203      1.00000
    203       2.5429      1.00000
    204       2.8974      1.00000
    205       5.4426      0.00000
    206       5.5349      0.00000
    207       5.7018      0.00000
    208       5.8341      0.00000
    209       5.9186      0.00000
    210       5.9402      0.00000
 spin component 1
 k-point     1 :       0.2500    0.2500    0.2500
  band No.  band energies     occupation
    199       2.3102      1.00000
    200       2.4020      1.00000
    201       2.4431      1.00000
    202       2.4524      1.00000
    203       2.5756      1.00000
    204       2.6500      1.00000
    205       5.3054      0.00000
    206       5.3724      0.00000
    207       5.5897      0.00000
    208       5.7047      0.00000
    209       5.7817      0.00000
    210       5.8988      0.00000
```

Pattern 1, reversed: 21 cycles, energy −584.9124 eV, root mean square force 0.658 eV/Å.

```
 spin component 2
 k-point     2 :       0.0000   -0.5000   -0.5000
  band No.  band energies     occupation
    199       2.1676      1.00000
    200       2.2419      1.00000
    201       2.3390      1.00000
    202       2.3559      1.00000
    203       2.5069      1.00000
    204       2.7319      1.00000
    205       5.0494      0.00000
    206       5.5690      0.00000
    207       5.7928      0.00000
    208       5.8684      0.00000
    209       5.9191      0.00000
    210       5.9546      0.00000
 spin component 1
 k-point     1 :       0.2500    0.2500    0.2500
  band No.  band energies     occupation
    199       2.2880      1.00000
    200       2.3268      1.00000
    201       2.3626      1.00000
    202       2.4578      1.00000
    203       2.5218      1.00000
    204       2.5931      1.00000
    205       4.9384      0.00000
    206       5.3826      0.00000
    207       5.5280      0.00000
    208       5.5846      0.00000
    209       5.8127      0.00000
    210       5.8741      0.00000
```

Pattern 2, forward: 21 cycles, energy −584.7650 eV, root mean square force 0.720 eV/Å.

```
 spin component 2
 k-point     2 :       0.0000   -0.5000   -0.5000
  band No.  band energies     occupation
    199       2.1305      1.00000
    200       2.2396      1.00000
    201       2.3201      1.00000
    202       2.4007      1.00000
    203       2.4820      1.00000
    204       2.6486      1.00000
    205       5.3814      0.00000
    206       5.5950      0.00000
    207       5.6385      0.00000
    208       5.6799      0.00000
    209       5.7939      0.00000
    210       5.8490      0.00000
 spin component 1
 k-point     1 :       0.2500    0.2500    0.2500
  band No.  band energies     occupation
    199       2.3445      1.00000
    200       2.3777      1.00000
    201       2.4627      1.00000
    202       2.5311      1.00000
    203       2.6395      1.00000
    204       2.7457      1.00000
    205       5.2593      0.00000
    206       5.3628      0.00000
    207       5.5924      0.00000
    208       5.6974      0.00000
    209       5.7302      0.00000
    210       5.7802      0.00000
```

Pattern 2, reversed: 20 cycles, energy −584.8699 eV, root mean square force 0.694 eV/Å.

```
 spin component 2
 k-point     2 :       0.0000   -0.5000   -0.5000
  band No.  band energies     occupation
    199       2.2536      1.00000
    200       2.3038      1.00000
    201       2.4686      1.00000
    202       2.4932      1.00000
    203       2.5472      1.00000
    204       2.9876      1.00000
    205       5.4166      0.00000
    206       5.5771      0.00000
    207       5.6890      0.00000
    208       5.6994      0.00000
    209       5.8013      0.00000
    210       5.8816      0.00000
 spin component 1
 k-point     1 :       0.2500    0.2500    0.2500
  band No.  band energies     occupation
    199       2.2843      1.00000
    200       2.3422      1.00000
    201       2.3813      1.00000
    202       2.4262      1.00000
    203       2.4714      1.00000
    204       2.5938      1.00000
    205       5.1902      0.00000
    206       5.4308      0.00000
    207       5.5304      0.00000
    208       5.5882      0.00000
    209       5.6366      0.00000
    210       5.7841      0.00000
```

Pattern 3, forward: 21 cycles, energy −584.8815 eV, root mean square force 0.669 eV/Å.

```
 spin component 2
 k-point     2 :       0.0000   -0.5000   -0.5000
  band No.  band energies     occupation
    199       2.2825      1.00000
    200       2.3082      1.00000
    201       2.4023      1.00000
    202       2.4929      1.00000
    203       2.5413      1.00000
    204       2.9189      1.00000
    205       5.4062      0.00000
    206       5.5861      0.00000
    207       5.6383      0.00000
    208       5.8218      0.00000
    209       5.8463      0.00000
    210       5.9246      0.00000
 spin component 1
 k-point     1 :       0.2500    0.2500    0.2500
  band No.  band energies     occupation
    199       2.2831      1.00000
    200       2.3172      1.00000
    201       2.4110      1.00000
    202       2.4670      1.00000
    203       2.5001      1.00000
    204       2.6182      1.00000
    205       5.2500      0.00000
    206       5.3780      0.00000
    207       5.5119      0.00000
    208       5.5955      0.00000
    209       5.6567      0.00000
    210       5.8221      0.00000
```

Pattern 3, reversed: 20 cycles, energy −584.9125 eV, root mean square force 0.684 eV/Å.

```
 spin component 2
 k-point     2 :       0.0000   -0.5000   -0.5000
  band No.  band energies     occupation
    199       2.1415      1.00000
    200       2.2004      1.00000
    201       2.2920      1.00000
    202       2.4750      1.00000
    203       2.4865      1.00000
    204       2.7276      1.00000
    205       5.2774      0.00000
    206       5.5271      0.00000
    207       5.8007      0.00000
    208       5.8621      0.00000
    209       5.9367      0.00000
    210       5.9564      0.00000
 spin component 1
 k-point     1 :       0.2500    0.2500    0.2500
  band No.  band energies     occupation
    199       2.3051      1.00000
    200       2.3268      1.00000
    201       2.4400      1.00000
    202       2.4868      1.00000
    203       2.5686      1.00000
    204       2.6350      1.00000
    205       5.1280      0.00000
    206       5.5434      0.00000
    207       5.5865      0.00000
    208       5.6536      0.00000
    209       5.7222      0.00000
    210       5.8877      0.00000
```

| Pattern | Separation, forward (eV) | Reversed (eV) | Their mean (eV) | Less that at rest (meV) | Valence edge's shift (meV) | Conduction edge's shift (meV) |
| --- | --- | --- | --- | --- | --- | --- |
| 1 | 2.4080 | 2.2065 | 2.3072 | −172.1 | +10.4 | −161.7 |
| 2 | 2.6107 | 2.2026 | 2.4066 | −72.6 | +13.8 | −58.8 |
| 3 | 2.3311 | 2.4004 | 2.3658 | −113.5 | +18.9 | −94.6 |

The mean shift of the gap is −119.4 meV, with a standard error of 28.8 meV over the 3 patterns.

#### Main supercell at 300 K

Pattern 1, forward: 18 cycles, energy −583.1476 eV, root mean square force 0.811 eV/Å.

```
 spin component 2
 k-point     2 :       0.0000   -0.5000   -0.5000
  band No.  band energies     occupation
    199       2.3481      1.00000
    200       2.3701      1.00000
    201       2.4132      1.00000
    202       2.5778      1.00000
    203       2.6247      1.00000
    204       2.9233      1.00000
    205       5.2971      0.00000
    206       5.4118      0.00000
    207       5.5191      0.00000
    208       5.7674      0.00000
    209       5.8610      0.00000
    210       5.8800      0.00000
 spin component 1
 k-point     1 :       0.2500    0.2500    0.2500
  band No.  band energies     occupation
    199       2.3322      1.00000
    200       2.4252      1.00000
    201       2.4847      1.00000
    202       2.5239      1.00000
    203       2.6131      1.00000
    204       2.6951      1.00000
    205       5.1978      0.00000
    206       5.2934      0.00000
    207       5.4773      0.00000
    208       5.6647      0.00000
    209       5.7270      0.00000
    210       5.8363      0.00000
```

Pattern 1, reversed: 20 cycles, energy −582.9384 eV, root mean square force 0.825 eV/Å.

```
 spin component 2
 k-point     2 :       0.0000   -0.5000   -0.5000
  band No.  band energies     occupation
    199       2.1810      1.00000
    200       2.2803      1.00000
    201       2.3459      1.00000
    202       2.3822      1.00000
    203       2.5149      1.00000
    204       2.7344      1.00000
    205       4.7578      0.00000
    206       5.5285      0.00000
    207       5.7078      0.00000
    208       5.7781      0.00000
    209       5.8064      0.00000
    210       5.8975      0.00000
 spin component 1
 k-point     1 :       0.2500    0.2500    0.2500
  band No.  band energies     occupation
    199       2.3306      1.00000
    200       2.3757      1.00000
    201       2.4161      1.00000
    202       2.4972      1.00000
    203       2.6314      1.00000
    204       2.6807      1.00000
    205       4.6590      0.00000
    206       5.3246      0.00000
    207       5.4603      0.00000
    208       5.5487      0.00000
    209       5.7254      0.00000
    210       5.7772      0.00000
```

Pattern 2, forward: 20 cycles, energy −582.4893 eV, root mean square force 0.902 eV/Å.

```
 spin component 2
 k-point     2 :       0.0000   -0.5000   -0.5000
  band No.  band energies     occupation
    199       2.1595      1.00000
    200       2.2429      1.00000
    201       2.3067      1.00000
    202       2.3794      1.00000
    203       2.4736      1.00000
    204       2.5805      1.00000
    205       5.3400      0.00000
    206       5.4618      0.00000
    207       5.5606      0.00000
    208       5.6497      0.00000
    209       5.7004      0.00000
    210       5.7990      0.00000
 spin component 1
 k-point     1 :       0.2500    0.2500    0.2500
  band No.  band energies     occupation
    199       2.3916      1.00000
    200       2.4487      1.00000
    201       2.5164      1.00000
    202       2.6184      1.00000
    203       2.8346      1.00000
    204       3.1081      1.00000
    205       5.2514      0.00000
    206       5.2896      0.00000
    207       5.5027      0.00000
    208       5.6359      0.00000
    209       5.6811      0.00000
    210       5.7135      0.00000
```

Pattern 2, reversed: 20 cycles, energy −583.0265 eV, root mean square force 0.822 eV/Å.

```
 spin component 2
 k-point     2 :       0.0000   -0.5000   -0.5000
  band No.  band energies     occupation
    199       2.2943      1.00000
    200       2.3673      1.00000
    201       2.5521      1.00000
    202       2.5652      1.00000
    203       2.6866      1.00000
    204       3.1629      1.00000
    205       5.2596      0.00000
    206       5.4772      0.00000
    207       5.5808      0.00000
    208       5.6509      0.00000
    209       5.7619      0.00000
    210       5.8491      0.00000
 spin component 1
 k-point     1 :       0.2500    0.2500    0.2500
  band No.  band energies     occupation
    199       2.3172      1.00000
    200       2.3954      1.00000
    201       2.4161      1.00000
    202       2.4609      1.00000
    203       2.5081      1.00000
    204       2.6176      1.00000
    205       5.0319      0.00000
    206       5.4095      0.00000
    207       5.4613      0.00000
    208       5.5134      0.00000
    209       5.5721      0.00000
    210       5.7219      0.00000
```

Pattern 3, forward: 21 cycles, energy −583.0192 eV, root mean square force 0.799 eV/Å.

```
 spin component 2
 k-point     2 :       0.0000   -0.5000   -0.5000
  band No.  band energies     occupation
    199       2.3370      1.00000
    200       2.3950      1.00000
    201       2.4562      1.00000
    202       2.5371      1.00000
    203       2.6472      1.00000
    204       2.9906      1.00000
    205       5.3129      0.00000
    206       5.4364      0.00000
    207       5.5950      0.00000
    208       5.7218      0.00000
    209       5.7596      0.00000
    210       5.8571      0.00000
 spin component 1
 k-point     1 :       0.2500    0.2500    0.2500
  band No.  band energies     occupation
    199       2.3406      1.00000
    200       2.3686      1.00000
    201       2.4387      1.00000
    202       2.5156      1.00000
    203       2.5806      1.00000
    204       2.6502      1.00000
    205       5.1839      0.00000
    206       5.3265      0.00000
    207       5.4283      0.00000
    208       5.4557      0.00000
    209       5.5763      0.00000
    210       5.7361      0.00000
```

Pattern 3, reversed: 20 cycles, energy −583.2806 eV, root mean square force 0.770 eV/Å.

```
 spin component 2
 k-point     2 :       0.0000   -0.5000   -0.5000
  band No.  band energies     occupation
    199       2.1409      1.00000
    200       2.2240      1.00000
    201       2.3281      1.00000
    202       2.5075      1.00000
    203       2.5273      1.00000
    204       2.7080      1.00000
    205       5.2264      0.00000
    206       5.4088      0.00000
    207       5.7605      0.00000
    208       5.8223      0.00000
    209       5.8747      0.00000
    210       5.8929      0.00000
 spin component 1
 k-point     1 :       0.2500    0.2500    0.2500
  band No.  band energies     occupation
    199       2.3098      1.00000
    200       2.3426      1.00000
    201       2.4826      1.00000
    202       2.5393      1.00000
    203       2.6317      1.00000
    204       2.7025      1.00000
    205       5.0898      0.00000
    206       5.4554      0.00000
    207       5.5300      0.00000
    208       5.6378      0.00000
    209       5.7119      0.00000
    210       5.8047      0.00000
```

| Pattern | Separation, forward (eV) | Reversed (eV) | Their mean (eV) | Less that at rest (meV) | Valence edge's shift (meV) | Conduction edge's shift (meV) |
| --- | --- | --- | --- | --- | --- | --- |
| 1 | 2.2745 | 1.9246 | 2.0995 | −379.8 | +24.6 | −355.2 |
| 2 | 2.6709 | 1.8690 | 2.2700 | −209.3 | +67.4 | −141.9 |
| 3 | 2.1933 | 2.3818 | 2.2876 | −191.7 | +45.0 | −146.7 |

The mean shift of the gap is −260.3 meV, with a standard error of 59.9 meV over the 3 patterns.

#### Main supercell at 600 K

Pattern 1, forward: 20 cycles, energy −580.1422 eV, root mean square force 1.071 eV/Å.

```
 spin component 2
 k-point     2 :       0.0000   -0.5000   -0.5000
  band No.  band energies     occupation
    199       2.4329      1.00000
    200       2.4939      1.00000
    201       2.5088      1.00000
    202       2.6448      1.00000
    203       2.7125      1.00000
    204       2.9659      1.00000
    205       5.1023      0.00000
    206       5.2134      0.00000
    207       5.3459      0.00000
    208       5.6712      0.00000
    209       5.7261      0.00000
    210       5.7765      0.00000
 spin component 1
 k-point     1 :       0.2500    0.2500    0.2500
  band No.  band energies     occupation
    199       2.3956      1.00000
    200       2.4924      1.00000
    201       2.5380      1.00000
    202       2.5911      1.00000
    203       2.6747      1.00000
    204       2.7765      1.00000
    205       5.0567      0.00000
    206       5.1614      0.00000
    207       5.2911      0.00000
    208       5.5736      0.00000
    209       5.6783      0.00000
    210       5.7138      0.00000
```

Pattern 1, reversed: 19 cycles, energy −579.6479 eV, root mean square force 1.142 eV/Å.

```
 spin component 2
 k-point     2 :       0.0000   -0.5000   -0.5000
  band No.  band energies     occupation
    199       2.2414      1.00000
    200       2.3223      1.00000
    201       2.3838      1.00000
    202       2.4541      1.00000
    203       2.5386      1.00000
    204       2.7348      1.00000
    205       4.4208      0.00000
    206       5.4232      0.00000
    207       5.5536      0.00000
    208       5.6218      0.00000
    209       5.6677      0.00000
    210       5.7624      0.00000
 spin component 1
 k-point     1 :       0.2500    0.2500    0.2500
  band No.  band energies     occupation
    199       2.3770      1.00000
    200       2.4385      1.00000
    201       2.4684      1.00000
    202       2.5403      1.00000
    203       2.7121      1.00000
    204       2.7888      1.00000
    205       4.3360      0.00000
    206       5.2338      0.00000
    207       5.3444      0.00000
    208       5.5013      0.00000
    209       5.5960      0.00000
    210       5.6257      0.00000
```

Pattern 2, forward: 21 cycles, energy −578.7654 eV, root mean square force 1.287 eV/Å.

```
 spin component 2
 k-point     2 :       0.0000   -0.5000   -0.5000
  band No.  band energies     occupation
    199       2.2376      1.00000
    200       2.2749      1.00000
    201       2.3355      1.00000
    202       2.3778      1.00000
    203       2.5007      1.00000
    204       2.5831      1.00000
    205       5.1428      0.00000
    206       5.3013      0.00000
    207       5.3944      0.00000
    208       5.5124      0.00000
    209       5.6371      0.00000
    210       5.7529      0.00000
 spin component 1
 k-point     1 :       0.2500    0.2500    0.2500
  band No.  band energies     occupation
    199       2.4425      1.00000
    200       2.5372      1.00000
    201       2.5830      1.00000
    202       2.7427      1.00000
    203       2.9822      1.00000
    204       3.4436      1.00000
    205       5.1258      0.00000
    206       5.1545      0.00000
    207       5.3403      0.00000
    208       5.4646      0.00000
    209       5.6094      0.00000
    210       5.6691      0.00000
```

Pattern 2, reversed: 19 cycles, energy −580.1908 eV, root mean square force 1.048 eV/Å.

```
 spin component 2
 k-point     2 :       0.0000   -0.5000   -0.5000
  band No.  band energies     occupation
    199       2.3623      1.00000
    200       2.4354      1.00000
    201       2.6041      1.00000
    202       2.6330      1.00000
    203       2.8549      1.00000
    204       3.2920      1.00000
    205       5.1292      0.00000
    206       5.2997      0.00000
    207       5.4134      0.00000
    208       5.5659      0.00000
    209       5.6846      0.00000
    210       5.7236      0.00000
 spin component 1
 k-point     1 :       0.2500    0.2500    0.2500
  band No.  band energies     occupation
    199       2.3622      1.00000
    200       2.4418      1.00000
    201       2.4757      1.00000
    202       2.5142      1.00000
    203       2.6005      1.00000
    204       2.7127      1.00000
    205       4.8909      0.00000
    206       5.2805      0.00000
    207       5.3680      0.00000
    208       5.4183      0.00000
    209       5.4979      0.00000
    210       5.6122      0.00000
```

Pattern 3, forward: 20 cycles, energy −580.0702 eV, root mean square force 1.037 eV/Å.

```
 spin component 2
 k-point     2 :       0.0000   -0.5000   -0.5000
  band No.  band energies     occupation
    199       2.4096      1.00000
    200       2.5066      1.00000
    201       2.5417      1.00000
    202       2.5914      1.00000
    203       2.8047      1.00000
    204       3.0641      1.00000
    205       5.1309      0.00000
    206       5.2536      0.00000
    207       5.5192      0.00000
    208       5.5990      0.00000
    209       5.6460      0.00000
    210       5.6974      0.00000
 spin component 1
 k-point     1 :       0.2500    0.2500    0.2500
  band No.  band energies     occupation
    199       2.3900      1.00000
    200       2.4389      1.00000
    201       2.4752      1.00000
    202       2.5937      1.00000
    203       2.6699      1.00000
    204       2.7381      1.00000
    205       5.0387      0.00000
    206       5.2308      0.00000
    207       5.2702      0.00000
    208       5.3404      0.00000
    209       5.4918      0.00000
    210       5.6008      0.00000
```

Pattern 3, reversed: 19 cycles, energy −580.6272 eV, root mean square force 0.960 eV/Å.

```
 spin component 2
 k-point     2 :       0.0000   -0.5000   -0.5000
  band No.  band energies     occupation
    199       2.2304      1.00000
    200       2.2424      1.00000
    201       2.3670      1.00000
    202       2.5477      1.00000
    203       2.5732      1.00000
    204       2.7306      1.00000
    205       5.1368      0.00000
    206       5.2521      0.00000
    207       5.6871      0.00000
    208       5.7438      0.00000
    209       5.7790      0.00000
    210       5.8221      0.00000
 spin component 1
 k-point     1 :       0.2500    0.2500    0.2500
  band No.  band energies     occupation
    199       2.3405      1.00000
    200       2.3931      1.00000
    201       2.5206      1.00000
    202       2.6140      1.00000
    203       2.6986      1.00000
    204       2.7740      1.00000
    205       5.0082      0.00000
    206       5.3049      0.00000
    207       5.4721      0.00000
    208       5.5521      0.00000
    209       5.6733      0.00000
    210       5.6817      0.00000
```

| Pattern | Separation, forward (eV) | Reversed (eV) | Their mean (eV) | Less that at rest (meV) | Valence edge's shift (meV) | Conduction edge's shift (meV) |
| --- | --- | --- | --- | --- | --- | --- |
| 1 | 2.0908 | 1.6012 | 1.8460 | −633.3 | +46.0 | −587.2 |
| 2 | 2.5427 | 1.5989 | 2.0708 | −408.5 | +133.2 | −275.2 |
| 3 | 1.9746 | 2.2776 | 2.1261 | −353.2 | +93.0 | −260.1 |

The mean shift of the gap is −465.0 meV, with a standard error of 85.7 meV over the 3 patterns.

### Wider groups of levels

Displacements also make the edge's levels repel those a little further out. That narrows the gap in the real crystal too, but a supercell holds only a few of those levels, and one that happens to lie close can push far too hard. In a flat band the outermost level is also just that of the site which the displacements favour most. The mean of a wider group, cut off at the widest spacing between 0.15 and 0.35 eV from the edge, has none of these effects among its own levels, real or not, though it keeps those with deeper ones, and may take in other bands that move differently. Its difference from the edge's own shift is counted as an error. In the main supercell the wide groups have 1 and 1 of the valence and conduction levels, whose means lie 2.4793 eV apart at rest.

| Supercell | T (K) | Pattern | Separation, forward (eV) | Reversed (eV) | Their mean less that at rest (meV) |
| --- | --- | --- | --- | --- | --- |
| Main | 0 | 1 | 2.4080 | 2.2065 | −172.1 |
| Main | 0 | 2 | 2.6107 | 2.2026 | −72.6 |
| Main | 0 | 3 | 2.3311 | 2.4004 | −113.5 |
| Main | 300 | 1 | 2.2745 | 1.9246 | −379.8 |
| Main | 300 | 2 | 2.6709 | 1.8690 | −209.3 |
| Main | 300 | 3 | 2.1933 | 2.3818 | −191.7 |
| Main | 600 | 1 | 2.0908 | 1.6012 | −633.3 |
| Main | 600 | 2 | 2.5427 | 1.5989 | −408.5 |
| Main | 600 | 3 | 1.9746 | 2.2776 | −353.2 |

### The amplitudes against DFT's forces

The displaced supercells also test the amplitudes. DFT's forces F do the work W = −F·u against the displacements u, which for harmonic motion is twice the energy E above rest. So 2E − W/2 is the quadratic part of DFT's energy, which should equal the potential's harmonic energy, and W/2 − E is the quartic part.

| T (K) | Pattern | Potential's harmonic energy (eV) | E, mean of the pair (eV) | W, mean of the pair (eV) | Quadratic part (eV) | Quartic part (eV) |
| --- | --- | --- | --- | --- | --- | --- |
| 0 | 1 | 1.512 | 1.728 | 3.456 | 1.728 | 0.000 |
| 0 | 2 | 1.512 | 1.812 | 3.624 | 1.812 | 0.000 |
| 0 | 3 | 1.512 | 1.732 | 3.456 | 1.736 | −0.004 |
| 300 | 1 | 2.676 | 3.586 | 7.443 | 3.451 | 0.135 |
| 300 | 2 | 2.676 | 3.871 | 7.884 | 3.801 | 0.071 |
| 300 | 3 | 2.676 | 3.479 | 6.965 | 3.476 | 0.003 |
| 600 | 1 | 4.675 | 6.734 | 14.517 | 6.210 | 0.524 |
| 600 | 2 | 4.675 | 7.151 | 14.887 | 6.859 | 0.293 |
| 600 | 3 | 4.675 | 6.281 | 12.661 | 6.230 | 0.050 |

The mean work over twice the potential's mean harmonic energy is r = 1.161 at 0 K, r = 1.388 at 300 K and r = 1.500 at 600 K. A ratio above 1, from either part, means that DFT's own amplitudes would be smaller. Their squares, and with them the shift, go as 1/√r at 0 K and nearer to 1/r when warm.

### Polar waves longer than the supercell

A periodic supercell holds no wave longer than itself, and so misses the long-range field of those longitudinal optical phonons, which binds a free electron and a free hole. That part is added by Fröhlich's model, to lowest order, over a sphere of wave vectors with the volume of the supercell's zone. Its radius is q = (6π²/1375)^(1/3) = 0.3505 Å⁻¹. A phonon of energy ħω and strength s moves an edge of mass m into the gap by s (e²k/π) [(n + 1) arctan(q/k) + (n/2) ln|(q − k)/(q + k)|], where k = √(2mω/ħ), n is its Bose occupation and e² = 14.400 eV Å. The second term, for absorption, works against the first, so this part need not grow on warming. Its singularity at q = k is rounded off over a tenth of k.

The phonons and strengths are the poles of the inverse of the direction-averaged permittivity, from this structure's Born charges, modes at Γ and electronic permittivity, ε∞ = 4.061. Those three are taken from the calculation of the permittivity and Born charges, by perturbation theory and finite displacements. The strengths add up to 0.0929, which is 1/ε∞ less the inverse of the static permittivity. The bands' curvatures are second differences of VASP's r²SCAN levels in the relaxed structure, at each edge and 0.05 Å⁻¹ to either side of it:

| Inverse mass (1/mₑ) | Along x | Along y | Along z |
| --- | --- | --- | --- |
| Holes | 0.283 | −0.010 | 0.147 |
| Electrons | 0.163 | −0.052 | 0.304 |

The masses are the inverses of these, and are capped at 50 electron masses. An inverse mass under 0.1 means that the level moves by under 1 meV over that step, or the wrong way, so it shows little more than that the band is flat there. The formula is averaged over 400 directions d, along each of which the inverse mass is the sum of d²/m over x, y and z. Those masses are from a run without a U that started from parallel spins, and the permittivity has its own calculation's spin order and U, so they need not be of the supercell's electronic state.

| Phonon (meV) | Strength s | Hole at 0 K (meV) | Electron at 0 K (meV) | Hole at 300 K (meV) | Electron at 300 K (meV) | Hole at 600 K (meV) | Electron at 600 K (meV) |
| --- | --- | --- | --- | --- | --- | --- | --- |
| 2.45 | 0.0008 | 0.3 | 0.3 | 3.2 | 3.1 | 6.2 | 6.1 |
| 3.00 | 0.0005 | 0.3 | 0.3 | 2.0 | 1.9 | 3.8 | 3.7 |
| 4.25 | 0.0004 | 0.2 | 0.2 | 1.2 | 1.2 | 2.2 | 2.2 |
| 4.91 | 0.0002 | 0.1 | 0.1 | 0.5 | 0.4 | 0.8 | 0.8 |
| 5.35 | 0.0003 | 0.2 | 0.2 | 0.7 | 0.7 | 1.2 | 1.2 |
| 5.42 | 0.0006 | 0.4 | 0.4 | 1.5 | 1.5 | 2.7 | 2.7 |
| 6.01 | 0.0005 | 0.3 | 0.3 | 1.2 | 1.2 | 2.1 | 2.1 |
| 6.08 | 0.0005 | 0.3 | 0.3 | 1.1 | 1.1 | 2.1 | 2.0 |
| 6.66 | 0.0001 | 0.1 | 0.1 | 0.2 | 0.2 | 0.4 | 0.4 |
| 6.86 | 0.0002 | 0.1 | 0.1 | 0.4 | 0.4 | 0.8 | 0.8 |
| 7.53 | 0.0003 | 0.2 | 0.2 | 0.5 | 0.5 | 0.9 | 0.9 |
| 7.87 | 0.0006 | 0.4 | 0.4 | 1.1 | 1.1 | 1.9 | 1.9 |
| 8.11 | 0.0014 | 1.0 | 1.0 | 2.6 | 2.6 | 4.5 | 4.5 |
| 8.51 | 0.0020 | 1.5 | 1.4 | 3.7 | 3.7 | 6.3 | 6.3 |
| 8.86 | 0.0012 | 0.9 | 0.8 | 2.0 | 2.0 | 3.4 | 3.4 |
| 9.26 | 0.0021 | 1.6 | 1.6 | 3.7 | 3.6 | 6.1 | 6.1 |
| 9.48 | 0.0038 | 2.9 | 2.8 | 6.4 | 6.4 | 10.7 | 10.7 |
| 9.76 | 0.0002 | 0.1 | 0.1 | 0.3 | 0.3 | 0.4 | 0.4 |
| 10.08 | 0.0019 | 1.5 | 1.4 | 3.1 | 3.1 | 5.0 | 5.0 |
| 10.31 | 0.0003 | 0.2 | 0.2 | 0.5 | 0.5 | 0.7 | 0.7 |
| 11.25 | 0.0002 | 0.2 | 0.2 | 0.4 | 0.3 | 0.6 | 0.6 |
| 11.45 | 0.0001 | 0.1 | 0.1 | 0.2 | 0.2 | 0.3 | 0.3 |
| 11.95 | 0.0001 | 0.1 | 0.1 | 0.2 | 0.2 | 0.3 | 0.3 |
| 12.21 | 0.0021 | 1.7 | 1.7 | 3.0 | 3.0 | 4.5 | 4.6 |
| 12.48 | 0.0008 | 0.7 | 0.7 | 1.2 | 1.2 | 1.8 | 1.8 |
| 12.67 | 0.0003 | 0.3 | 0.3 | 0.4 | 0.4 | 0.7 | 0.7 |
| 13.14 | 0.0003 | 0.3 | 0.3 | 0.5 | 0.5 | 0.7 | 0.7 |
| 14.11 | 0.0004 | 0.4 | 0.4 | 0.6 | 0.6 | 0.8 | 0.8 |
| 14.47 | 0.0002 | 0.2 | 0.2 | 0.2 | 0.2 | 0.4 | 0.4 |
| 14.61 | 0.0008 | 0.7 | 0.7 | 1.1 | 1.1 | 1.6 | 1.6 |
| 14.87 | 0.0013 | 1.2 | 1.2 | 1.7 | 1.7 | 2.5 | 2.5 |
| 15.46 | 0.0002 | 0.2 | 0.2 | 0.2 | 0.2 | 0.3 | 0.3 |
| 16.28 | 0.0002 | 0.2 | 0.2 | 0.2 | 0.2 | 0.3 | 0.3 |
| 16.38 | 0.0003 | 0.3 | 0.3 | 0.4 | 0.4 | 0.5 | 0.5 |
| 16.54 | 0.0001 | 0.1 | 0.1 | 0.1 | 0.1 | 0.2 | 0.2 |
| 16.96 | 0.0006 | 0.5 | 0.5 | 0.7 | 0.7 | 0.9 | 1.0 |
| 18.21 | 0.0003 | 0.3 | 0.3 | 0.4 | 0.4 | 0.5 | 0.5 |
| 18.55 | 0.0006 | 0.6 | 0.6 | 0.8 | 0.8 | 1.0 | 1.0 |
| 18.73 | 0.0004 | 0.4 | 0.4 | 0.5 | 0.5 | 0.6 | 0.6 |
| 18.78 | 0.0002 | 0.2 | 0.2 | 0.3 | 0.3 | 0.4 | 0.4 |
| 19.84 | 0.0002 | 0.2 | 0.2 | 0.2 | 0.2 | 0.2 | 0.2 |
| 22.32 | 0.0014 | 1.4 | 1.3 | 1.5 | 1.5 | 1.8 | 1.9 |
| 23.18 | 0.0011 | 1.1 | 1.1 | 1.3 | 1.3 | 1.5 | 1.5 |
| 23.31 | 0.0007 | 0.7 | 0.7 | 0.8 | 0.8 | 1.0 | 1.0 |
| 23.95 | 0.0005 | 0.5 | 0.5 | 0.5 | 0.6 | 0.6 | 0.6 |
| 25.60 | 0.0002 | 0.2 | 0.2 | 0.2 | 0.2 | 0.2 | 0.2 |
| 26.16 | 0.0004 | 0.5 | 0.5 | 0.5 | 0.5 | 0.5 | 0.5 |
| 26.97 | 0.0001 | 0.1 | 0.1 | 0.1 | 0.1 | 0.1 | 0.1 |
| 29.10 | 0.0002 | 0.2 | 0.2 | 0.2 | 0.2 | 0.2 | 0.3 |
| 29.44 | 0.0002 | 0.2 | 0.2 | 0.2 | 0.2 | 0.2 | 0.2 |
| 29.94 | 0.0001 | 0.1 | 0.1 | 0.1 | 0.1 | 0.1 | 0.2 |
| 30.15 | 0.0001 | 0.1 | 0.1 | 0.1 | 0.1 | 0.1 | 0.1 |
| 31.05 | 0.0012 | 1.3 | 1.3 | 1.3 | 1.3 | 1.3 | 1.4 |
| 31.22 | 0.0002 | 0.3 | 0.3 | 0.3 | 0.3 | 0.3 | 0.3 |
| 31.74 | 0.0006 | 0.6 | 0.6 | 0.6 | 0.6 | 0.6 | 0.6 |
| 32.36 | 0.0003 | 0.3 | 0.3 | 0.3 | 0.3 | 0.3 | 0.3 |
| 32.53 | 0.0001 | 0.1 | 0.1 | 0.1 | 0.1 | 0.1 | 0.1 |
| 32.96 | 0.0002 | 0.2 | 0.2 | 0.2 | 0.2 | 0.2 | 0.2 |
| 33.09 | 0.0005 | 0.6 | 0.6 | 0.6 | 0.6 | 0.6 | 0.6 |
| 33.64 | 0.0008 | 0.9 | 0.8 | 0.8 | 0.8 | 0.8 | 0.8 |
| 35.80 | 0.0013 | 1.4 | 1.4 | 1.4 | 1.4 | 1.3 | 1.4 |
| 36.46 | 0.0003 | 0.4 | 0.4 | 0.4 | 0.4 | 0.3 | 0.3 |
| 36.67 | 0.0025 | 2.8 | 2.8 | 2.7 | 2.7 | 2.5 | 2.6 |
| 37.31 | 0.0005 | 0.5 | 0.5 | 0.5 | 0.5 | 0.5 | 0.5 |
| 37.54 | 0.0004 | 0.5 | 0.5 | 0.5 | 0.5 | 0.4 | 0.4 |
| 38.26 | 0.0005 | 0.5 | 0.5 | 0.5 | 0.5 | 0.5 | 0.5 |
| 38.50 | 0.0012 | 1.4 | 1.4 | 1.4 | 1.4 | 1.2 | 1.3 |
| 39.02 | 0.0036 | 4.1 | 4.0 | 3.9 | 3.9 | 3.6 | 3.7 |
| 39.36 | 0.0007 | 0.8 | 0.8 | 0.8 | 0.8 | 0.7 | 0.7 |
| 40.08 | 0.0003 | 0.3 | 0.3 | 0.3 | 0.3 | 0.3 | 0.3 |
| 40.46 | 0.0007 | 0.8 | 0.8 | 0.7 | 0.7 | 0.7 | 0.7 |
| 41.14 | 0.0015 | 1.7 | 1.7 | 1.6 | 1.6 | 1.4 | 1.5 |
| 44.19 | 0.0002 | 0.3 | 0.3 | 0.3 | 0.3 | 0.2 | 0.2 |
| 44.76 | 0.0017 | 2.0 | 1.9 | 1.9 | 1.9 | 1.6 | 1.7 |
| 47.02 | 0.0004 | 0.4 | 0.4 | 0.4 | 0.4 | 0.3 | 0.4 |
| 47.54 | 0.0002 | 0.2 | 0.2 | 0.2 | 0.2 | 0.2 | 0.2 |
| 50.03 | 0.0002 | 0.2 | 0.2 | 0.2 | 0.2 | 0.2 | 0.2 |
| 50.45 | 0.0004 | 0.5 | 0.5 | 0.5 | 0.5 | 0.4 | 0.4 |
| 50.79 | 0.0001 | 0.1 | 0.1 | 0.1 | 0.1 | 0.1 | 0.1 |
| 51.23 | 0.0009 | 1.1 | 1.1 | 1.1 | 1.1 | 0.9 | 1.0 |
| 53.61 | 0.0021 | 2.5 | 2.5 | 2.4 | 2.4 | 2.0 | 2.1 |
| 54.26 | 0.0004 | 0.5 | 0.5 | 0.5 | 0.5 | 0.4 | 0.4 |
| 55.13 | 0.0014 | 1.7 | 1.6 | 1.6 | 1.6 | 1.3 | 1.4 |
| 58.26 | 0.0002 | 0.3 | 0.3 | 0.2 | 0.2 | 0.2 | 0.2 |
| 58.57 | 0.0002 | 0.3 | 0.2 | 0.2 | 0.2 | 0.2 | 0.2 |
| 58.99 | 0.0004 | 0.5 | 0.5 | 0.5 | 0.5 | 0.4 | 0.5 |
| 59.16 | 0.0013 | 1.6 | 1.6 | 1.5 | 1.5 | 1.3 | 1.3 |
| 59.43 | 0.0008 | 1.0 | 1.0 | 0.9 | 0.9 | 0.8 | 0.8 |
| 59.78 | 0.0002 | 0.3 | 0.3 | 0.3 | 0.3 | 0.2 | 0.2 |
| 60.31 | 0.0006 | 0.8 | 0.7 | 0.7 | 0.7 | 0.6 | 0.6 |
| 62.77 | 0.0001 | 0.2 | 0.2 | 0.2 | 0.2 | 0.1 | 0.1 |
| 63.39 | 0.0007 | 0.9 | 0.9 | 0.9 | 0.9 | 0.7 | 0.7 |
| 63.77 | 0.0013 | 1.6 | 1.6 | 1.6 | 1.6 | 1.3 | 1.4 |
| 64.31 | 0.0007 | 0.9 | 0.8 | 0.8 | 0.8 | 0.7 | 0.7 |
| 65.07 | 0.0005 | 0.7 | 0.7 | 0.7 | 0.7 | 0.6 | 0.6 |
| 65.31 | 0.0015 | 1.9 | 1.8 | 1.8 | 1.8 | 1.5 | 1.5 |
| 66.95 | 0.0007 | 0.9 | 0.9 | 0.9 | 0.9 | 0.7 | 0.7 |
| 67.31 | 0.0007 | 0.9 | 0.9 | 0.9 | 0.9 | 0.7 | 0.8 |
| 67.63 | 0.0010 | 1.3 | 1.3 | 1.2 | 1.2 | 1.1 | 1.1 |
| 68.08 | 0.0022 | 2.8 | 2.7 | 2.7 | 2.6 | 2.3 | 2.3 |
| 68.48 | 0.0003 | 0.4 | 0.4 | 0.4 | 0.4 | 0.3 | 0.3 |
| 68.92 | 0.0002 | 0.2 | 0.2 | 0.2 | 0.2 | 0.2 | 0.2 |
| 69.44 | 0.0008 | 1.0 | 1.0 | 1.0 | 1.0 | 0.8 | 0.8 |
| 69.88 | 0.0024 | 3.1 | 3.1 | 3.0 | 3.0 | 2.6 | 2.6 |
| 70.31 | 0.0025 | 3.3 | 3.2 | 3.1 | 3.1 | 2.7 | 2.7 |
| 70.97 | 0.0001 | 0.1 | 0.1 | 0.1 | 0.1 | 0.1 | 0.1 |
| 73.30 | 0.0007 | 0.9 | 0.9 | 0.9 | 0.9 | 0.7 | 0.7 |
| 74.30 | 0.0060 | 7.7 | 7.6 | 7.4 | 7.4 | 6.4 | 6.4 |
| 74.40 | 0.0017 | 2.2 | 2.2 | 2.2 | 2.2 | 1.9 | 1.9 |
| 81.76 | 0.0001 | 0.1 | 0.1 | 0.1 | 0.1 | 0.1 | 0.1 |
| 82.29 | 0.0004 | 0.5 | 0.5 | 0.5 | 0.5 | 0.4 | 0.4 |
| 82.86 | 0.0003 | 0.3 | 0.3 | 0.3 | 0.3 | 0.3 | 0.3 |
| 133.56 | 0.0014 | 2.0 | 2.0 | 2.0 | 2.0 | 1.9 | 1.9 |
| 136.13 | 0.0007 | 1.0 | 1.0 | 1.0 | 1.0 | 1.0 | 1.0 |
| 137.29 | 0.0038 | 5.3 | 5.2 | 5.3 | 5.2 | 5.1 | 5.1 |
| 138.13 | 0.0002 | 0.3 | 0.3 | 0.3 | 0.3 | 0.3 | 0.3 |
| Sum | 0.0929 | 100.6 | 98.9 | 126.4 | 125.5 | 151.8 | 152.7 |

Both edges move into the gap, so its shift is minus their sum. A band isn't parabolic over the whole sphere, so the sum is repeated with every mass halved and doubled, and the larger change is its error bar.

| T (K) | Shift of the gap (meV) | With the masses halved | Doubled | Error bar |
| --- | --- | --- | --- | --- |
| 0 | −199.5 | −167.8 | −228.2 | 31.7 |
| 300 | −251.8 | −228.7 | −254.3 | 23.2 |
| 600 | −304.5 | −304.1 | −266.8 | 37.7 |

Fröhlich's coupling constant, the sum of s e²k/2ħω averaged over directions, is 6.13 for holes and 5.91 for electrons with these masses. The carriers' calculation uses its own bands' thermally averaged masses and one effective phonon, so its constants differ.

### Thermal expansion

The gap's change with volume hasn't been calculated, so the shifts are at a fixed lattice.

### Error bars and the sum

The sampling error is the standard error over the patterns. The error from the choice of levels is the difference from the wide groups' mean shifts, of −119.4 meV at 0 K, −260.3 meV at 300 K and −465.0 meV at 600 K. The error from the amplitudes is the shift times |1/√r − 1| at 0 K, and times |1/r − 1| above.

| T (K) | Sampling (meV) | Choice of levels (meV) | Supercell's size, by the wider groups (meV) | Amplitudes (meV) | In quadrature (meV) | DFT's restoring work over the harmonic one |
| --- | --- | --- | --- | --- | --- | --- |
| 0 | 28.8 | 0.0 | not tested | 8.6 | 30.1 | 1.16 |
| 300 | 59.9 | 0.0 | not tested | 72.8 | 94.3 | 1.39 |
| 600 | 85.7 | 0.0 | not tested | 154.9 | 177.0 | 1.50 |

The parts add up as follows, and their bars in quadrature.

| T (K) | In the supercell (meV) | By longer polar waves (meV) | In all (meV) |
| --- | --- | --- | --- |
| 0 | −119 ± 30 | −200 ± 32 | −319 ± 44 |
| 300 | −260 ± 94 | −252 ± 23 | −512 ± 97 |
| 600 | −465 ± 177 | −304 ± 38 | −769 ± 181 |

Between 300 and 600 K the slope is (−769 − (−512))/300 = −0.857 meV/K. The patterns' own slopes in the supercell are −0.845, −0.664 and −0.538 meV/K, with a standard error of 0.089. The errors from the levels, the size and the amplitudes change between those temperatures by 0.000, 0.000 and 0.274 meV/K, and all four in quadrature give ±0.288 meV/K.

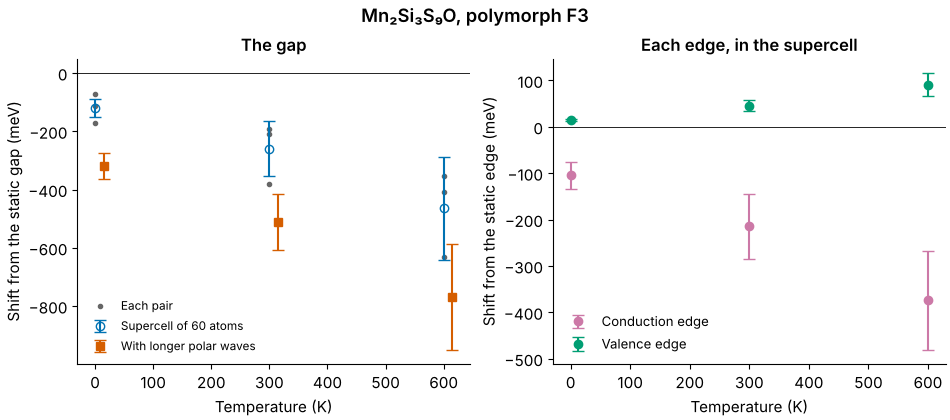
The gap's shift from its value with the atoms at rest, with its error bars (left), and each edge's shift in the main supercell, with its standard error (right). Points of one temperature are set a little apart.

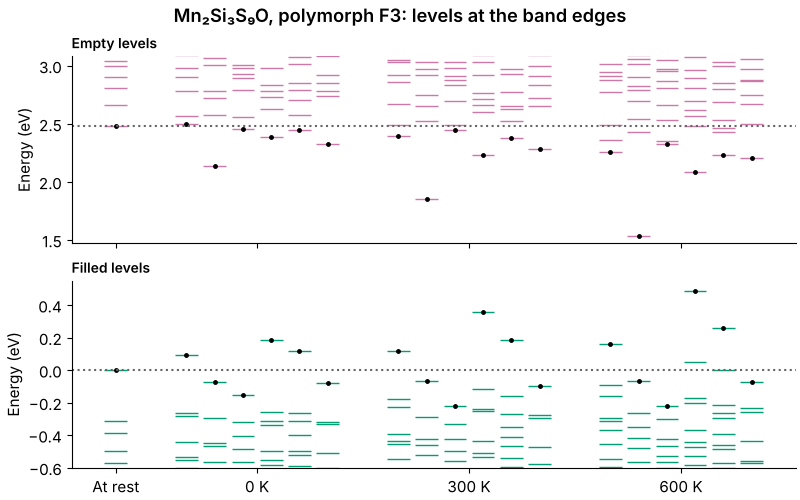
The levels at each band edge's wave vector in the main supercell, at rest and in each displaced arrangement that is used, measured from the highest filled level at rest. Black dots are the means that stand for the edges, and the dotted lines are those at rest.

### Limits

No bar covers the functional's error in the coupling. Self-trapping, spin disorder and spin–orbit coupling are left out. Each edge is followed at one wave vector and in one spin, and another may pass it.

6 of the supercell's 177 modes are imaginary or under 0.25 THz in the potential. They are given no amplitude, so their part of the harmonic shift is missing and no bar covers it.

The potential has no minimum at this structure, as relaxing moved its atoms by up to 1.29 Å. Its curvatures were taken at DFT's positions, where its forces reach 2.07 eV/Å, and no dynamics was run in it. It has no spins.

At 300 and 600 K DFT's restoring work is over 1.25 times the harmonic one. The amplitudes' error is then one-sided, towards a smaller shift.

Fröhlich's coupling constant is 6.1 for holes and 5.9 for electrons, from the masses at the very edges and summed over all polar phonons (thermally averaged masses and one effective phonon, as used for mobility, give other values). The longer polar waves are taken only to lowest order, which no bar covers.

The longer polar waves' part is for a free electron and a free hole, and would be smaller for a bound pair. Its bar is from halving and doubling the masses. They come from a run without a U that started from parallel spins, so this state's own may lie outside that range.

Thermal expansion is left out.

### Wall time and hardware

Phonons by finite displacements in PET-MAD, supercells of 60 atoms: 72 s of wall time on 16 virtual x86-64 CPUs (AMD EPYC), loading included
VASP, r²SCAN+rVV10+U with spin, self-consistent supercell of 60 atoms: 6 min of wall time in one run, on 60 virtual x86-64 CPUs of shared hosts
VASP, r²SCAN+rVV10+U with spin, self-consistent supercell of 60 atoms: a median of 19.5 min of wall time each (11 to 30 over 18 runs, to the nearest minute), on 16 virtual x86-64 CPUs of shared hosts
VASP, r²SCAN+rVV10+U with spin, the cell of 60 atoms on a 3×2×2 mesh: 54 min of wall time on 60 virtual x86-64 CPUs

## Absorption with the atoms in motion, of Mn2Si3S9O in polymorph F3

Structure: F3-1 (P1), 60 atoms; these results are for that ordering alone
Spins: collinear, with opposed sublattices (Mn↑, Mn↓, Mn↑, Mn↓, Mn↑, Mn↓, Mn↑, Mn↓), held fully ordered at every temperature; U − J: Mn 1.8 eV, from the calculation of the Hubbard U

Displacing a supercell's atoms lets light drive transitions that the static crystal forbids, by momentum or by symmetry, and it shifts and smears the allowed ones. So the independent-particle spectrum of the main supercell of 60 atoms, from the calculation of the gap against temperature, is compared at rest and as displaced for 300 K. Each is VASP's, in r²SCAN+rVV10+U at the held density, on a 3×2×2 mesh of 6 distinct wave vectors, with Gaussians of 0.1 eV. It is used up to 4.74 eV, within which the empty bands cover every transition. The density comes from one wave vector and the mesh need not have the crystal's symmetry, so directions that should be alike can differ a little.

### At rest

The least gap on the mesh is 2.5031 eV. VASP printed these diagonal components:

```
  frequency dependent IMAGINARY DIELECTRIC FUNCTION (independent particle, no local field effects) density-density
     E(ev)      X         Y         Z
    1.500000    0.000000    0.000000    0.000000
    1.600000    0.000000    0.000000    0.000000
    1.700000    0.000000    0.000000    0.000000
    1.800000    0.000000    0.000000    0.000000
    1.900000    0.000000    0.000000    0.000000
    2.000000    0.000000    0.000000    0.000000
    2.100000    0.000000    0.000000    0.000000
    2.200000    0.000000    0.000000    0.000000
    2.300000    0.000003    0.000012    0.000002
    2.400000    0.000462    0.001434    0.000241
    2.500000    0.010803    0.026557    0.005634
    2.600000    0.045404    0.083467    0.026675
    2.700000    0.067126    0.079626    0.048624
    2.800000    0.129540    0.099310    0.082227
    2.900000    0.234614    0.206413    0.136204
    3.000000    0.441148    0.378278    0.257211
    3.100000    0.631338    0.494306    0.373100
    3.200000    0.806667    0.549303    0.522009
    3.300000    1.080133    0.649851    0.604836
    3.400000    1.287516    0.738183    0.696380
    3.500000    1.529876    0.902624    0.911277
    3.600000    1.746166    1.085465    1.073992
    3.700000    1.801560    1.303226    1.234139
    3.800000    1.898583    1.468317    1.511869
    3.900000    2.116614    1.665011    1.810778
    4.000000    2.492043    1.953277    2.036441
    4.100000    2.878708    2.274062    2.229151
    4.200000    3.153922    2.595145    2.424349
    4.300000    3.536062    2.804732    2.628846
    4.400000    3.785705    3.028894    2.860718
    4.500000    3.701855    3.123377    3.054158
    4.600000    3.925356    3.221511    3.394213
    4.700000    4.345461    3.590594    3.742747
```

### At 300 K, pattern 1, forward

The least gap on the mesh is 2.2811 eV. VASP printed these diagonal components:

```
  frequency dependent IMAGINARY DIELECTRIC FUNCTION (independent particle, no local field effects) density-density
     E(ev)      X         Y         Z
    1.500000    0.000000    0.000000    0.000000
    1.600000    0.000000    0.000000    0.000000
    1.700000    0.000000    0.000000    0.000000
    1.800000    0.000000    0.000000    0.000000
    1.900000    0.000000    0.000000    0.000000
    2.000000    0.000000    0.000000    0.000000
    2.100000    0.000009    0.000090    0.000013
    2.200000    0.000701    0.005633    0.000915
    2.300000    0.009396    0.056260    0.010550
    2.400000    0.033874    0.119697    0.028021
    2.500000    0.101085    0.137910    0.055034
    2.600000    0.285822    0.226766    0.139586
    2.700000    0.434830    0.313809    0.212126
    2.800000    0.567242    0.364436    0.273361
    2.900000    0.692437    0.493622    0.425409
    3.000000    0.834778    0.590396    0.636598
    3.100000    0.987772    0.623883    0.725783
    3.200000    1.132215    0.743679    0.731725
    3.300000    1.375828    0.938263    0.826606
    3.400000    1.617592    1.183511    1.049579
    3.500000    1.772871    1.408026    1.239020
    3.600000    2.076054    1.610768    1.435903
    3.700000    2.343164    1.930316    1.643433
    3.800000    2.635588    2.113002    1.897822
    3.900000    2.934892    2.261325    2.233614
    4.000000    3.335015    2.501872    2.513926
    4.100000    3.619217    2.748480    2.676502
    4.200000    3.655323    2.958250    2.883424
    4.300000    3.844938    3.229083    3.070664
    4.400000    3.986805    3.444327    3.245628
    4.500000    4.021009    3.453612    3.394133
    4.600000    4.128254    3.383642    3.546874
    4.700000    4.413858    3.513451    3.775516
```

### At 300 K, pattern 1, reversed

The least gap on the mesh is 1.9460 eV. VASP printed these diagonal components:

```
  frequency dependent IMAGINARY DIELECTRIC FUNCTION (independent particle, no local field effects) density-density
     E(ev)      X         Y         Z
    1.500000    0.000000    0.000000    0.000000
    1.600000    0.000000    0.000000    0.000000
    1.700000    0.000003    0.000004    0.000003
    1.800000    0.000648    0.000823    0.000476
    1.900000    0.021386    0.027019    0.012638
    2.000000    0.116348    0.150307    0.068270
    2.100000    0.134958    0.188505    0.089702
    2.200000    0.136584    0.212113    0.059152
    2.300000    0.186157    0.314700    0.050273
    2.400000    0.239556    0.313364    0.063279
    2.500000    0.267855    0.222976    0.095152
    2.600000    0.391292    0.282207    0.177433
    2.700000    0.472201    0.356080    0.252863
    2.800000    0.474154    0.322355    0.285193
    2.900000    0.457963    0.310758    0.316385
    3.000000    0.557423    0.423004    0.393489
    3.100000    0.722395    0.544269    0.530902
    3.200000    0.846572    0.682332    0.682867
    3.300000    0.972316    0.848433    0.782096
    3.400000    1.202360    1.002825    0.969841
    3.500000    1.576674    1.213162    1.243812
    3.600000    1.914688    1.445371    1.486346
    3.700000    2.183539    1.621002    1.634385
    3.800000    2.561848    1.832010    1.785325
    3.900000    2.824915    2.010648    2.095719
    4.000000    3.098588    2.279766    2.292230
    4.100000    3.192174    2.542907    2.438040
    4.200000    3.303274    2.689918    2.665058
    4.300000    3.684543    2.963964    2.873668
    4.400000    4.123423    3.117459    3.194389
    4.500000    4.312432    3.440797    3.750157
    4.600000    4.524091    3.896802    4.136481
    4.700000    4.665163    4.146653    4.486704
```

### At 300 K, pattern 2, forward

The least gap on the mesh is 2.1133 eV. VASP printed these diagonal components:

```
  frequency dependent IMAGINARY DIELECTRIC FUNCTION (independent particle, no local field effects) density-density
     E(ev)      X         Y         Z
    1.500000    0.000000    0.000000    0.000000
    1.600000    0.000000    0.000000    0.000000
    1.700000    0.000000    0.000000    0.000000
    1.800000    0.000000    0.000000    0.000000
    1.900000    0.000046    0.000018    0.000040
    2.000000    0.002272    0.000803    0.002464
    2.100000    0.020195    0.007124    0.033039
    2.200000    0.043226    0.017042    0.095653
    2.300000    0.038010    0.015312    0.077187
    2.400000    0.043412    0.020107    0.078011
    2.500000    0.091955    0.054999    0.086904
    2.600000    0.139535    0.110578    0.147448
    2.700000    0.243012    0.185774    0.289847
    2.800000    0.467126    0.287036    0.390763
    2.900000    0.732948    0.470944    0.494343
    3.000000    0.964246    0.656324    0.622224
    3.100000    1.101524    0.645040    0.772683
    3.200000    1.221673    0.718216    0.902294
    3.300000    1.428023    0.964308    0.989122
    3.400000    1.796582    1.167413    1.202173
    3.500000    1.901402    1.232184    1.337414
    3.600000    1.835276    1.308556    1.401111
    3.700000    1.963458    1.640566    1.707050
    3.800000    2.227780    1.935192    2.029187
    3.900000    2.384396    2.209547    2.066880
    4.000000    2.622347    2.461843    2.284451
    4.100000    2.971331    2.602959    2.498342
    4.200000    3.213433    2.680803    2.592900
    4.300000    3.412486    2.837984    2.915300
    4.400000    3.555639    3.003476    3.282778
    4.500000    3.563391    3.267426    3.440778
    4.600000    3.710872    3.474852    3.651083
    4.700000    3.908082    3.807791    3.989140
```

### At 300 K, pattern 2, reversed

The least gap on the mesh is 1.8804 eV. VASP printed these diagonal components:

```
  frequency dependent IMAGINARY DIELECTRIC FUNCTION (independent particle, no local field effects) density-density
     E(ev)      X         Y         Z
    1.500000    0.000000    0.000000    0.000000
    1.600000    0.000000    0.000000    0.000000
    1.700000    0.000004    0.000050    0.000007
    1.800000    0.000448    0.004496    0.000634
    1.900000    0.011312    0.060326    0.009706
    2.000000    0.060054    0.148602    0.030825
    2.100000    0.067314    0.107712    0.027295
    2.200000    0.049748    0.043970    0.022235
    2.300000    0.123461    0.038031    0.085439
    2.400000    0.187531    0.073045    0.178954
    2.500000    0.227762    0.146067    0.165498
    2.600000    0.337829    0.364631    0.163685
    2.700000    0.442385    0.529695    0.169232
    2.800000    0.515908    0.635852    0.266511
    2.900000    0.712433    0.709314    0.446439
    3.000000    0.975405    0.808848    0.500358
    3.100000    1.348158    0.883864    0.618953
    3.200000    1.620810    0.911664    0.840053
    3.300000    1.843415    1.016206    1.164342
    3.400000    1.907258    1.082698    1.234221
    3.500000    1.989944    1.161611    1.258860
    3.600000    2.158151    1.362656    1.466644
    3.700000    2.423099    1.609950    1.716728
    3.800000    2.631833    1.783500    1.837332
    3.900000    2.898177    2.042143    2.103289
    4.000000    3.172333    2.415202    2.606536
    4.100000    3.546234    2.659969    2.958534
    4.200000    3.928553    2.826031    3.131220
    4.300000    4.179213    3.007575    3.375717
    4.400000    4.284997    3.147687    3.456951
    4.500000    4.352947    3.267410    3.536368
    4.600000    4.410585    3.467081    3.695205
    4.700000    4.634764    3.568466    3.780894
```

### The onset and the weight

VASP's data file has the same curves more finely. Averaged over the three directions, over steps of 0.02 eV, and over each pair of arrangements, they are:

```
E (eV), at rest, pattern 1, pattern 2
1.74 0.0000 0.0000 0.0001
1.76 0.0000 0.0001 0.0002
1.78 0.0000 0.0001 0.0004
1.80 0.0000 0.0003 0.0009
1.82 0.0000 0.0008 0.0019
1.84 0.0000 0.0016 0.0034
1.86 0.0000 0.0032 0.0058
1.88 0.0000 0.0060 0.0092
1.90 0.0000 0.0103 0.0136
1.92 0.0000 0.0166 0.0190
1.94 0.0000 0.0248 0.0249
1.96 0.0000 0.0348 0.0309
1.98 0.0000 0.0455 0.0363
2.00 0.0000 0.0557 0.0408
2.02 0.0000 0.0641 0.0438
2.04 0.0000 0.0696 0.0453
2.06 0.0000 0.0718 0.0456
2.08 0.0000 0.0712 0.0449
2.10 0.0000 0.0689 0.0438
2.12 0.0000 0.0661 0.0428
2.14 0.0000 0.0643 0.0424
2.16 0.0000 0.0641 0.0427
2.18 0.0000 0.0658 0.0438
2.20 0.0000 0.0693 0.0453
2.22 0.0000 0.0743 0.0474
2.24 0.0000 0.0805 0.0499
2.26 0.0000 0.0879 0.0531
2.28 0.0000 0.0960 0.0574
2.30 0.0000 0.1046 0.0630
2.32 0.0000 0.1130 0.0697
2.34 0.0000 0.1205 0.0772
2.36 0.0001 0.1266 0.0846
2.38 0.0003 0.1307 0.0912
2.40 0.0007 0.1329 0.0968
2.42 0.0015 0.1337 0.1014
2.44 0.0030 0.1341 0.1059
2.46 0.0055 0.1354 0.1114
2.48 0.0092 0.1392 0.1189
2.50 0.0144 0.1470 0.1291
2.52 0.0211 0.1596 0.1418
2.54 0.0289 0.1773 0.1569
2.56 0.0372 0.1994 0.1737
2.58 0.0450 0.2245 0.1918
2.60 0.0517 0.2504 0.2106
2.62 0.0568 0.2752 0.2300
2.64 0.0601 0.2971 0.2497
2.66 0.0621 0.3152 0.2696
2.68 0.0635 0.3293 0.2897
2.70 0.0652 0.3402 0.3100
2.72 0.0682 0.3488 0.3307
2.74 0.0733 0.3563 0.3522
2.76 0.0809 0.3639 0.3751
2.78 0.0912 0.3720 0.4000
2.80 0.1038 0.3812 0.4274
2.82 0.1183 0.3916 0.4576
2.84 0.1342 0.4033 0.4902
2.86 0.1515 0.4165 0.5245
2.88 0.1707 0.4318 0.5596
2.90 0.1926 0.4496 0.5943
2.92 0.2185 0.4703 0.6282
2.94 0.2488 0.4937 0.6609
2.96 0.2834 0.5193 0.6926
2.98 0.3207 0.5460 0.7238
3.00 0.3588 0.5725 0.7545
3.02 0.3951 0.5981 0.7849
3.04 0.4276 0.6222 0.8146
3.06 0.4555 0.6451 0.8430
3.08 0.4789 0.6672 0.8698
3.10 0.4995 0.6892 0.8950
3.12 0.5195 0.7114 0.9194
3.14 0.5409 0.7340 0.9443
3.16 0.5656 0.7568 0.9713
3.18 0.5942 0.7798 1.0017
3.20 0.6261 0.8033 1.0360
3.22 0.6599 0.8280 1.0739
3.24 0.6935 0.8551 1.1141
3.26 0.7250 0.8854 1.1550
3.28 0.7532 0.9196 1.1954
3.30 0.7781 0.9574 1.2341
3.32 0.8008 0.9982 1.2709
3.34 0.8231 1.0407 1.3058
3.36 0.8473 1.0839 1.3388
3.38 0.8751 1.1273 1.3698
3.40 0.9077 1.1710 1.3982
3.42 0.9447 1.2155 1.4230
3.44 0.9853 1.2613 1.4435
3.46 1.0281 1.3089 1.4592
3.48 1.0715 1.3582 1.4709
3.50 1.1145 1.4090 1.4803
3.52 1.1561 1.4606 1.4902
3.54 1.1959 1.5124 1.5038
3.56 1.2335 1.5636 1.5240
3.58 1.2688 1.6133 1.5524
3.60 1.3018 1.6614 1.5892
3.62 1.3325 1.7079 1.6332
3.64 1.3616 1.7534 1.6826
3.66 1.3897 1.7989 1.7353
3.68 1.4176 1.8452 1.7894
3.70 1.4464 1.8927 1.8434
3.72 1.4770 1.9415 1.8958
3.74 1.5100 1.9910 1.9453
3.76 1.5460 2.0404 1.9915
3.78 1.5848 2.0893 2.0341
3.80 1.6264 2.1376 2.0741
3.82 1.6702 2.1857 2.1127
3.84 1.7159 2.2346 2.1517
3.86 1.7634 2.2853 2.1925
3.88 1.8127 2.3383 2.2364
3.90 1.8643 2.3936 2.2844
3.92 1.9187 2.4505 2.3372
3.94 1.9760 2.5077 2.3953
3.96 2.0359 2.5641 2.4583
3.98 2.0978 2.6184 2.5252
4.00 2.1606 2.6700 2.5937
4.02 2.2232 2.7182 2.6608
4.04 2.2849 2.7625 2.7236
4.06 2.3451 2.8023 2.7801
4.08 2.4037 2.8378 2.8295
4.10 2.4606 2.8694 2.8726
4.12 2.5157 2.8984 2.9113
4.14 2.5694 2.9267 2.9479
4.16 2.6218 2.9563 2.9843
4.18 2.6733 2.9890 3.0222
4.20 2.7245 3.0262 3.0623
4.22 2.7757 3.0685 3.1048
4.24 2.8277 3.1159 3.1494
4.26 2.8806 3.1675 3.1956
4.28 2.9347 3.2220 3.2422
4.30 2.9899 3.2778 3.2879
4.32 3.0452 3.3326 3.3308
4.34 3.0988 3.3849 3.3695
4.36 3.1482 3.4333 3.4029
4.38 3.1908 3.4776 3.4311
4.40 3.2245 3.5186 3.4551
4.42 3.2486 3.5580 3.4767
4.44 3.2641 3.5979 3.4979
4.46 3.2740 3.6396 3.5203
4.48 3.2822 3.6835 3.5448
4.50 3.2936 3.7287 3.5715
4.52 3.3127 3.7737 3.6002
4.54 3.3431 3.8169 3.6306
4.56 3.3871 3.8579 3.6629
4.58 3.4449 3.8971 3.6975
4.60 3.5142 3.9361 3.7352
4.62 3.5913 3.9771 3.7760
4.64 3.6714 4.0212 3.8194
4.66 3.7502 4.0687 3.8637
4.68 3.8244 4.1180 3.9072
4.70 3.8925 4.1667 3.9480
4.72 3.9550 4.2122 3.9854
```

Each is summed from zero, a row standing for 0.01 eV on either side, and the table gives the photon energy by which the area reaches each value. Areas are used since the mesh leaves spikes in the curve itself.

| Area under ε₂ from zero (eV) | Reached at rest by (eV) | At 300 K, pattern 1 (eV) | At 300 K, pattern 2 (eV) | Shift (meV) |
| --- | --- | --- | --- | --- |
| 0.01 | 2.702 | 2.097 | 2.152 | −577 ± 28 |
| 0.03 | 2.888 | 2.341 | 2.445 | −495 ± 52 |
| 0.1 | 3.094 | 2.698 | 2.761 | −364 ± 32 |
| 0.3 | 3.385 | 3.112 | 3.081 | −288 ± 16 |
| 1 | 3.900 | 3.689 | 3.628 | −241 ± 30 |
| 3 | 4.613 | 4.420 | 4.397 | −205 ± 11 |

The area in each window, in eV, shows how the motion changes the absorption there.

| Window (eV) | At rest | At 300 K |
| --- | --- | --- |
| 1.5 to 2.0 | 0.0000 | 0.0034 ± 0.0001 |
| 2.0 to 2.5 | 0.0005 | 0.0404 ± 0.0073 |
| 2.5 to 3.0 | 0.0587 | 0.1875 ± 0.0101 |
| 3.0 to 3.5 | 0.3547 | 0.5146 ± 0.0544 |
| 3.5 to 4.0 | 0.7868 | 0.9964 ± 0.0161 |
| 4.0 to 4.5 | 1.4147 | 1.5835 ± 0.0058 |

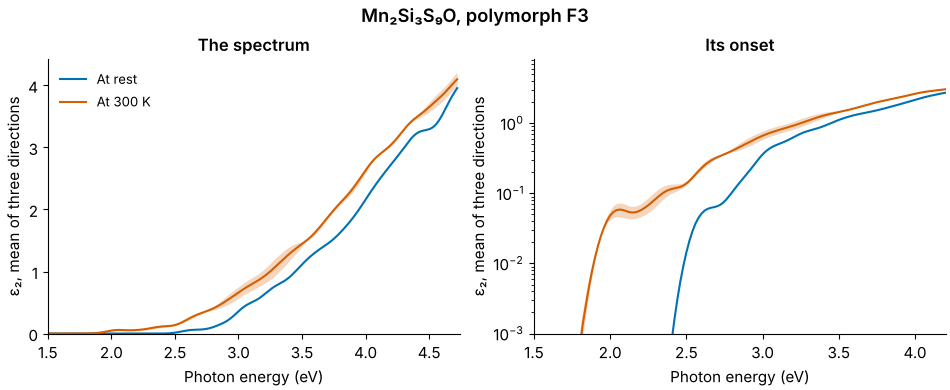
The imaginary part of the permittivity in a supercell of 60 atoms, at rest and displaced as at 300 K, on a linear and a logarithmic scale. The shading spans the two pairs of arrangements. Both curves have the same Gaussian smearing of 0.1 eV.

### Limits

The mesh's least gap at rest is 2.50 eV, against 2.48 eV at the wave vectors where the gap's shift is followed. A mesh this coarse can leave false peaks in either curve, and no finer one was tried.

The smallest areas can follow the smearing's tail and each arrangement's outermost levels, whose least gaps on the mesh are 2.28, 1.95, 2.11 and 1.88 eV. Those depend on the supercell's size, so these shifts aren't the gap's.

Electrons and holes don't interact, the gap is that of r²SCAN+rVV10+U, and spin–orbit coupling, thermal expansion and polar waves longer than the supercell are left out.

The bars are half the difference between two pairs of arrangements, and at least one in the last digit. They cover sampling alone, and two pairs can agree by chance.

The displacements are those of PET-MAD's harmonic phonons, and DFT's restoring work on them is 1.39 times the harmonic one.

### Wall time and hardware

VASP, r²SCAN+rVV10+U with spin, self-consistent density and optical spectrum of a supercell of 60 atoms: 23 min of wall time in one run, on 60 virtual x86-64 CPUs of shared hosts, with one rank on each or on every other one
VASP, r²SCAN+rVV10+U with spin, self-consistent density and optical spectrum of a supercell of 60 atoms: a median of 24.5 min of wall time each (20 to 39 over 4 runs, to the nearest minute), on 16 virtual x86-64 CPUs of shared hosts

## Molecular dynamics of Mn2Si3S9O, polymorph F3

Classical molecular dynamics in a learned interatomic potential, by velocity Verlet with stochastic rescaling of the velocities and of the cell, which sample the constant-temperature, constant-pressure ensemble. It asks whether the structure survives heat, where it melts, and how its atoms move. The nuclei are classical, which overstates the heat capacity and the expansion of light or stiffly bound atoms near room temperature, and understates their motion. The potential has no explicit electrons or spins. The runs last tens of picoseconds in small boxes, so surviving them shows that nothing happens quickly, and says nothing of slow decomposition.

Polymorph F3 has several orderings. Only F3-1 was run, and it stands for orderings that have 100% of the weight at 300 K. No run is long enough for the orderings to come to equilibrium, so each keeps the one that it began with unless atoms are seen to move.

### The box

Relaxed again in the learned potential, the cell has 60 atoms, with a = 9.625, b = 11.697 and c = 13.273 Å, α = 76.2°, β = 72.0° and γ = 81.7°. Its volume is 22.937 Å³ per atom, 0.1% more than in r²SCAN+rVV10. This is the smallest cell with its shortest edges, and all directions below refer to it.

| Atom | Element | x | y | z |
| --- | --- | --- | --- | --- |
| 1 | O | 0.2593 | 0.6259 | 0.6322 |
| 2 | O | 0.7161 | 0.1464 | 0.6529 |
| 3 | O | 0.2617 | 0.1254 | 0.1170 |
| 4 | O | 0.7054 | 0.6493 | 0.1522 |
| 5 | Si | 0.2921 | 0.9263 | 0.7630 |
| 6 | Si | 0.1715 | 0.0177 | 0.1988 |
| 7 | Si | 0.3278 | 0.7528 | 0.5870 |
| 8 | Si | 0.8120 | 0.9393 | 0.2691 |
| 9 | Si | 0.6371 | 0.0279 | 0.7197 |
| 10 | Si | 0.8147 | 0.2581 | 0.6008 |
| 11 | Si | 0.2877 | 0.4228 | 0.2613 |
| 12 | Si | 0.1684 | 0.5159 | 0.7068 |
| 13 | Si | 0.3346 | 0.2506 | 0.0837 |
| 14 | Si | 0.8105 | 0.4382 | 0.7630 |
| 15 | Si | 0.6413 | 0.5236 | 0.2120 |
| 16 | Si | 0.8018 | 0.7633 | 0.1045 |
| 17 | S | 0.6780 | 0.8979 | 0.1839 |
| 18 | S | 0.1416 | 0.0283 | 0.8656 |
| 19 | S | 0.3288 | 0.9732 | 0.3762 |
| 20 | S | 0.5451 | 0.7187 | 0.5952 |
| 21 | S | 0.3315 | 0.7907 | 0.4190 |
| 22 | S | 0.1187 | 0.0299 | 0.3644 |
| 23 | S | 0.9791 | 0.0376 | 0.1432 |
| 24 | S | 0.8770 | 0.7999 | 0.3805 |
| 25 | S | 0.2896 | 0.8585 | 0.1641 |
| 26 | S | 0.1830 | 0.8835 | 0.6614 |
| 27 | S | 0.6806 | 0.0527 | 0.3688 |
| 28 | S | 0.7762 | 0.9934 | 0.9032 |
| 29 | S | 0.0310 | 0.2064 | 0.6045 |
| 30 | S | 0.8439 | 0.3016 | 0.4295 |
| 31 | S | 0.5639 | 0.0235 | 0.8892 |
| 32 | S | 0.4583 | 0.0384 | 0.6506 |
| 33 | S | 0.3442 | 0.2781 | 0.3723 |
| 34 | S | 0.7775 | 0.8796 | 0.6792 |
| 35 | S | 0.6878 | 0.4019 | 0.6675 |
| 36 | S | 0.1350 | 0.5254 | 0.3618 |
| 37 | S | 0.3231 | 0.4843 | 0.8823 |
| 38 | S | 0.5438 | 0.2106 | 0.1071 |
| 39 | S | 0.3632 | 0.3029 | 0.9111 |
| 40 | S | 0.1077 | 0.5187 | 0.8746 |
| 41 | S | 0.9827 | 0.5377 | 0.6436 |
| 42 | S | 0.8670 | 0.2930 | 0.8737 |
| 43 | S | 0.2909 | 0.3601 | 0.6669 |
| 44 | S | 0.1817 | 0.3769 | 0.1593 |
| 45 | S | 0.6803 | 0.5504 | 0.8648 |
| 46 | S | 0.6244 | 0.3334 | 0.4380 |
| 47 | S | 0.0181 | 0.7061 | 0.1092 |
| 48 | S | 0.8167 | 0.8121 | 0.9338 |
| 49 | S | 0.5847 | 0.5133 | 0.3843 |
| 50 | S | 0.4580 | 0.5310 | 0.1476 |
| 51 | S | 0.3546 | 0.7823 | 0.8724 |
| 52 | S | 0.7867 | 0.3818 | 0.1652 |
| 53 | Mn | 0.1744 | 0.3804 | 0.5193 |
| 54 | Mn | 0.0986 | 0.2236 | 0.7652 |
| 55 | Mn | 0.6807 | 0.8942 | 0.5243 |
| 56 | Mn | 0.5980 | 0.2388 | 0.2728 |
| 57 | Mn | 0.1682 | 0.8738 | 0.0209 |
| 58 | Mn | 0.0966 | 0.7230 | 0.2657 |
| 59 | Mn | 0.6740 | 0.3866 | 0.0195 |
| 60 | Mn | 0.5946 | 0.7310 | 0.7632 |

It was repeated 2×2×1 times, which gives 240 atoms and a box 12.4 Å wide at its narrowest. The time step was 2 fs, set by the lightest atom.

### Heating until it flows

Three independent runs began at 100 K and were heated at 20 K/ps at zero pressure, with the cell free to change size and shape. The first run's table has every element. Each row is a mean over 2 ps. An element's order is the projection of its 20 strongest Bragg amplitudes on those of the crystal at rest, Re Σ F(hkl) F₀(hkl)* / Σ |F₀(hkl)|². Vibration lowers it gently, and melting takes it to 0. Its move is the mean squared shift, in Å², of its atoms' mean positions since two rows before. The order counts as lost from where its mean over the atoms stays under 0.25, which sliding layers or turning groups can bring about too. The box flows from where every element's move stays over 1.5 Å².

| T (K) | Enthalpy (meV/atom) | V (Å³/atom) | O order | Si order | S order | Mn order | Mean order | O move | Si move | S move | Mn move |
| --- | --- | --- | --- | --- | --- | --- | --- | --- | --- | --- | --- |
| 120 | 0.0 | 23.035 | 0.99 | 0.99 | 0.98 | 0.99 | 0.98 | 0.00 | 0.00 | 0.00 | 0.00 |
| 160 | 9.5 | 23.012 | 0.99 | 0.99 | 0.97 | 0.98 | 0.98 | 0.00 | 0.00 | 0.00 | 0.00 |
| 200 | 21.5 | 23.111 | 0.99 | 0.99 | 0.97 | 0.98 | 0.98 | 0.01 | 0.00 | 0.00 | 0.00 |
| 240 | 31.0 | 23.094 | 0.98 | 0.98 | 0.96 | 0.98 | 0.97 | 0.00 | 0.00 | 0.00 | 0.00 |
| 280 | 42.3 | 23.158 | 0.98 | 0.98 | 0.96 | 0.97 | 0.97 | 0.01 | 0.00 | 0.00 | 0.00 |
| 320 | 51.1 | 23.139 | 0.99 | 0.98 | 0.95 | 0.97 | 0.96 | 0.00 | 0.00 | 0.00 | 0.00 |
| 360 | 61.3 | 23.269 | 0.98 | 0.98 | 0.95 | 0.97 | 0.96 | 0.00 | 0.00 | 0.00 | 0.00 |
| 400 | 75.9 | 23.183 | 0.98 | 0.97 | 0.94 | 0.96 | 0.95 | 0.00 | 0.00 | 0.00 | 0.00 |
| 440 | 86.6 | 23.266 | 0.97 | 0.97 | 0.93 | 0.96 | 0.94 | 0.00 | 0.00 | 0.00 | 0.00 |
| 480 | 95.2 | 23.293 | 0.97 | 0.97 | 0.93 | 0.95 | 0.94 | 0.00 | 0.00 | 0.01 | 0.01 |
| 520 | 101.0 | 23.495 | 0.97 | 0.96 | 0.92 | 0.94 | 0.93 | 0.01 | 0.00 | 0.01 | 0.01 |
| 560 | 111.7 | 23.381 | 0.97 | 0.96 | 0.91 | 0.94 | 0.93 | 0.01 | 0.00 | 0.01 | 0.01 |
| 600 | 125.8 | 23.273 | 0.95 | 0.95 | 0.89 | 0.93 | 0.91 | 0.01 | 0.00 | 0.00 | 0.00 |
| 640 | 137.8 | 23.349 | 0.96 | 0.95 | 0.88 | 0.93 | 0.90 | 0.01 | 0.00 | 0.01 | 0.01 |
| 680 | 147.4 | 23.750 | 0.96 | 0.94 | 0.86 | 0.91 | 0.89 | 0.01 | 0.01 | 0.01 | 0.01 |
| 720 | 152.7 | 23.506 | 0.93 | 0.93 | 0.84 | 0.89 | 0.87 | 0.02 | 0.01 | 0.02 | 0.04 |
| 760 | 165.3 | 23.276 | 0.95 | 0.94 | 0.86 | 0.90 | 0.89 | 0.01 | 0.00 | 0.01 | 0.01 |
| 800 | 177.7 | 23.349 | 0.93 | 0.93 | 0.85 | 0.91 | 0.88 | 0.01 | 0.01 | 0.01 | 0.04 |
| 840 | 185.9 | 23.445 | 0.91 | 0.92 | 0.83 | 0.90 | 0.86 | 0.02 | 0.01 | 0.01 | 0.01 |
| 880 | 201.5 | 23.343 | 0.93 | 0.94 | 0.85 | 0.89 | 0.88 | 0.02 | 0.01 | 0.02 | 0.03 |
| 920 | 206.3 | 23.197 | 0.93 | 0.92 | 0.84 | 0.88 | 0.87 | 0.03 | 0.01 | 0.02 | 0.02 |
| 960 | 225.2 | 23.606 | 0.92 | 0.92 | 0.81 | 0.88 | 0.85 | 0.02 | 0.01 | 0.02 | 0.03 |
| 1000 | 234.9 | 23.421 | 0.91 | 0.91 | 0.79 | 0.87 | 0.83 | 0.02 | 0.01 | 0.02 | 0.02 |
| 1040 | 243.9 | 23.347 | 0.89 | 0.89 | 0.77 | 0.82 | 0.81 | 0.03 | 0.01 | 0.03 | 0.07 |
| 1080 | 274.8 | 23.485 | 0.92 | 0.90 | 0.78 | 0.83 | 0.82 | 0.03 | 0.01 | 0.02 | 0.04 |
| 1120 | 268.7 | 23.643 | 0.91 | 0.90 | 0.79 | 0.86 | 0.83 | 0.02 | 0.01 | 0.02 | 0.04 |
| 1160 | 283.2 | 23.454 | 0.90 | 0.90 | 0.77 | 0.83 | 0.81 | 0.04 | 0.01 | 0.03 | 0.08 |
| 1200 | 291.6 | 23.527 | 0.90 | 0.89 | 0.78 | 0.81 | 0.81 | 0.03 | 0.01 | 0.03 | 0.07 |
| 1240 | 285.9 | 23.404 | 0.90 | 0.88 | 0.76 | 0.83 | 0.80 | 0.03 | 0.01 | 0.03 | 0.03 |
| 1280 | 308.6 | 23.309 | 0.88 | 0.87 | 0.74 | 0.81 | 0.79 | 0.05 | 0.02 | 0.08 | 0.11 |
| 1320 | 329.3 | 23.774 | 0.90 | 0.88 | 0.72 | 0.77 | 0.77 | 0.10 | 0.04 | 0.21 | 0.13 |
| 1360 | 349.9 | 23.833 | 0.88 | 0.86 | 0.71 | 0.79 | 0.76 | 0.05 | 0.02 | 0.06 | 0.05 |
| 1400 | 363.9 | 23.999 | 0.87 | 0.86 | 0.69 | 0.79 | 0.75 | 0.05 | 0.02 | 0.07 | 0.09 |
| 1440 | 356.9 | 23.813 | 0.89 | 0.87 | 0.73 | 0.78 | 0.77 | 0.10 | 0.04 | 0.18 | 0.13 |
| 1480 | 360.4 | 23.905 | 0.91 | 0.89 | 0.75 | 0.78 | 0.79 | 0.16 | 0.04 | 0.16 | 0.11 |
| 1520 | 398.3 | 23.793 | 0.85 | 0.84 | 0.68 | 0.75 | 0.73 | 0.07 | 0.02 | 0.08 | 0.13 |
| 1560 | 400.2 | 23.741 | 0.88 | 0.85 | 0.69 | 0.72 | 0.74 | 0.12 | 0.03 | 0.12 | 0.15 |
| 1600 | 422.6 | 24.178 | 0.85 | 0.82 | 0.65 | 0.65 | 0.70 | 0.13 | 0.07 | 0.15 | 0.49 |
| 1640 | 446.5 | 24.103 | 0.82 | 0.79 | 0.58 | 0.63 | 0.65 | 0.14 | 0.07 | 0.37 | 0.95 |
| 1680 | 424.1 | 24.031 | 0.82 | 0.80 | 0.63 | 0.65 | 0.68 | 0.18 | 0.10 | 0.26 | 0.68 |
| 1720 | 458.2 | 23.865 | 0.80 | 0.77 | 0.58 | 0.57 | 0.63 | 0.35 | 0.13 | 0.36 | 0.83 |
| 1760 | 476.5 | 24.449 | 0.81 | 0.79 | 0.59 | 0.53 | 0.64 | 0.18 | 0.08 | 0.24 | 0.80 |
| 1800 | 512.8 | 24.368 | 0.81 | 0.77 | 0.55 | 0.53 | 0.61 | 0.23 | 0.10 | 0.26 | 0.49 |
| 1840 | 502.7 | 24.314 | 0.79 | 0.75 | 0.53 | 0.50 | 0.59 | 0.24 | 0.14 | 0.28 | 1.03 |
| 1880 | 537.0 | 24.952 | 0.78 | 0.70 | 0.48 | 0.43 | 0.54 | 0.26 | 0.18 | 0.74 | 2.15 |
| 1920 | 574.4 | 25.226 | 0.68 | 0.54 | 0.29 | 0.32 | 0.37 | 0.49 | 0.50 | 1.44 | 5.32 |
| 1960 | 619.3 | 25.796 | 0.57 | 0.41 | 0.22 | 0.25 | 0.28 | 0.83 | 0.74 | 1.94 | 6.57 |
| 2000 | 618.3 | 25.905 | 0.48 | 0.30 | 0.13 | 0.09 | 0.18 | 1.23 | 1.76 | 3.80 | 10.18 |
| 2040 | 649.3 | 25.860 | 0.35 | 0.20 | 0.06 | 0.08 | 0.11 | 1.47 | 2.25 | 4.54 | 11.36 |
| 2080 | 678.8 | 26.943 | 0.24 | 0.10 | 0.01 | 0.04 | 0.05 | 1.96 | 2.89 | 5.68 | 12.02 |
| 2120 | 687.0 | 27.113 | 0.16 | 0.06 | 0.00 | 0.01 | 0.03 | 2.79 | 3.45 | 7.70 | 15.03 |
| 2160 | 719.5 | 28.141 | 0.15 | 0.09 | 0.03 | -0.02 | 0.04 | 4.68 | 3.52 | 6.66 | 11.75 |
| 2200 | 752.2 | 29.300 | 0.08 | 0.01 | 0.01 | 0.00 | 0.01 | 8.25 | 8.32 | 12.37 | 13.79 |
| 2240 | 759.0 | 28.456 | 0.02 | -0.01 | 0.01 | -0.02 | 0.00 | 6.57 | 8.68 | 14.48 | 18.48 |

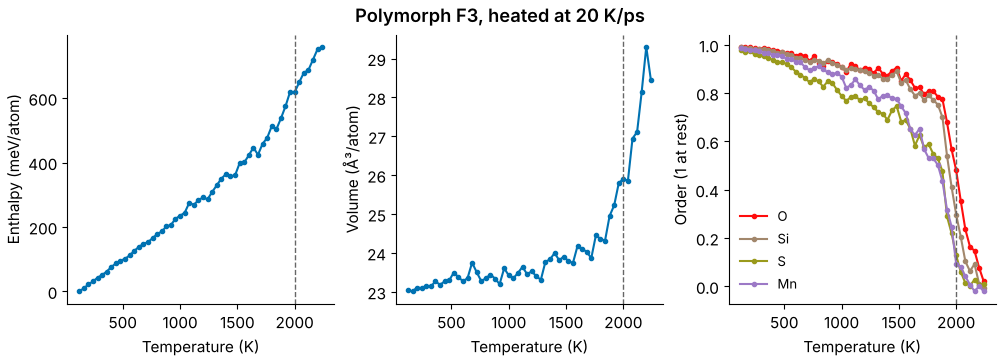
The enthalpy (from the first point), volume and each element's order as polymorph F3 is heated at 20 K/ps in the learned potential. The dashed line, at 2000 K, is where the order's mean over the atoms falls under 0.25 for good.

Heated at 20 K/ps, the crystal lost its order at about 2000 K, and all its atoms flowed from about 2080 K. A perfect crystal with no surface superheats at this rate, so it would melt below where it flowed.

Another run, with the order's mean over the atoms, and the least move among the elements:

| T (K) | Enthalpy (meV/atom) | V (Å³/atom) | Mean order | Move |
| --- | --- | --- | --- | --- |
| 120 | 0.0 | 23.006 | 0.99 | 0.00 |
| 160 | 11.6 | 22.875 | 0.97 | 0.00 |
| 200 | 22.2 | 22.937 | 0.97 | 0.00 |
| 240 | 29.3 | 22.918 | 0.96 | 0.00 |
| 280 | 41.2 | 22.949 | 0.95 | 0.00 |
| 320 | 52.1 | 22.985 | 0.95 | 0.00 |
| 360 | 65.0 | 23.207 | 0.95 | 0.00 |
| 400 | 71.6 | 23.188 | 0.94 | 0.00 |
| 440 | 86.3 | 23.207 | 0.93 | 0.00 |
| 480 | 91.6 | 23.199 | 0.93 | 0.00 |
| 520 | 111.1 | 23.554 | 0.93 | 0.00 |
| 560 | 119.3 | 23.460 | 0.92 | 0.01 |
| 600 | 126.0 | 23.514 | 0.92 | 0.00 |
| 640 | 139.8 | 23.494 | 0.91 | 0.00 |
| 680 | 146.2 | 23.299 | 0.90 | 0.00 |
| 720 | 163.2 | 23.538 | 0.89 | 0.00 |
| 760 | 168.2 | 23.341 | 0.88 | 0.01 |
| 800 | 181.5 | 23.533 | 0.86 | 0.00 |
| 840 | 197.0 | 23.906 | 0.87 | 0.01 |
| 880 | 213.8 | 23.500 | 0.87 | 0.01 |
| 920 | 209.8 | 23.512 | 0.87 | 0.01 |
| 960 | 226.2 | 23.579 | 0.85 | 0.01 |
| 1000 | 235.1 | 23.313 | 0.87 | 0.01 |
| 1040 | 243.8 | 23.382 | 0.85 | 0.01 |
| 1080 | 255.9 | 23.645 | 0.84 | 0.01 |
| 1120 | 271.4 | 23.326 | 0.83 | 0.01 |
| 1160 | 282.4 | 23.469 | 0.81 | 0.01 |
| 1200 | 286.8 | 23.913 | 0.80 | 0.01 |
| 1240 | 302.7 | 23.787 | 0.80 | 0.01 |
| 1280 | 320.5 | 23.880 | 0.79 | 0.02 |
| 1320 | 326.2 | 23.992 | 0.80 | 0.01 |
| 1360 | 332.6 | 23.975 | 0.80 | 0.01 |
| 1400 | 350.7 | 23.830 | 0.77 | 0.02 |
| 1440 | 353.7 | 23.618 | 0.76 | 0.02 |
| 1480 | 385.9 | 23.524 | 0.76 | 0.03 |
| 1520 | 376.6 | 23.989 | 0.78 | 0.01 |
| 1560 | 382.0 | 24.127 | 0.78 | 0.03 |
| 1600 | 415.8 | 23.977 | 0.74 | 0.03 |
| 1640 | 419.0 | 24.151 | 0.76 | 0.03 |
| 1680 | 429.0 | 24.621 | 0.69 | 0.06 |
| 1720 | 449.4 | 24.737 | 0.66 | 0.11 |
| 1760 | 485.4 | 25.298 | 0.62 | 0.10 |
| 1800 | 513.5 | 24.700 | 0.54 | 0.11 |
| 1840 | 552.3 | 24.618 | 0.42 | 0.33 |
| 1880 | 561.2 | 24.749 | 0.34 | 0.68 |
| 1920 | 574.5 | 25.601 | 0.25 | 1.12 |
| 1960 | 605.5 | 26.025 | 0.13 | 2.14 |
| 2000 | 642.3 | 26.622 | 0.08 | 1.64 |
| 2040 | 663.7 | 27.233 | 0.01 | 3.78 |
| 2080 | 678.9 | 27.854 | 0.02 | 4.54 |
| 2120 | 687.1 | 27.315 | 0.02 | 4.15 |
| 2160 | 707.1 | 27.431 | 0.01 | 4.65 |

Another run, with the order's mean over the atoms, and the least move among the elements:

| T (K) | Enthalpy (meV/atom) | V (Å³/atom) | Mean order | Move |
| --- | --- | --- | --- | --- |
| 120 | 0.0 | 23.075 | 0.99 | 0.00 |
| 160 | 10.1 | 23.093 | 0.98 | 0.00 |
| 200 | 19.4 | 23.156 | 0.98 | 0.00 |
| 240 | 31.9 | 23.206 | 0.97 | 0.00 |
| 280 | 40.5 | 23.189 | 0.97 | 0.00 |
| 320 | 50.3 | 23.236 | 0.95 | 0.00 |
| 360 | 63.1 | 23.158 | 0.94 | 0.00 |
| 400 | 69.9 | 23.255 | 0.95 | 0.00 |
| 440 | 79.6 | 23.364 | 0.95 | 0.00 |
| 480 | 96.6 | 23.385 | 0.94 | 0.00 |
| 520 | 107.3 | 23.193 | 0.92 | 0.00 |
| 560 | 112.8 | 23.255 | 0.94 | 0.00 |
| 600 | 125.9 | 23.229 | 0.92 | 0.00 |
| 640 | 143.4 | 23.374 | 0.90 | 0.01 |
| 680 | 142.5 | 23.370 | 0.90 | 0.00 |
| 720 | 154.3 | 23.364 | 0.91 | 0.01 |
| 760 | 169.7 | 23.235 | 0.89 | 0.01 |
| 800 | 180.1 | 23.194 | 0.88 | 0.00 |
| 840 | 192.9 | 23.584 | 0.87 | 0.01 |
| 880 | 190.9 | 23.460 | 0.87 | 0.01 |
| 920 | 204.7 | 23.598 | 0.87 | 0.01 |
| 960 | 230.9 | 23.804 | 0.85 | 0.01 |
| 1000 | 242.6 | 23.859 | 0.84 | 0.01 |
| 1040 | 246.0 | 23.655 | 0.84 | 0.01 |
| 1080 | 259.6 | 24.048 | 0.83 | 0.01 |
| 1120 | 270.2 | 23.796 | 0.83 | 0.01 |
| 1160 | 293.1 | 23.685 | 0.82 | 0.01 |
| 1200 | 302.3 | 23.655 | 0.81 | 0.01 |
| 1240 | 302.2 | 23.483 | 0.80 | 0.01 |
| 1280 | 318.3 | 23.577 | 0.79 | 0.01 |
| 1320 | 330.3 | 23.554 | 0.78 | 0.02 |
| 1360 | 336.4 | 23.529 | 0.79 | 0.02 |
| 1400 | 347.7 | 24.028 | 0.79 | 0.02 |
| 1440 | 349.3 | 23.919 | 0.77 | 0.02 |
| 1480 | 374.1 | 24.083 | 0.76 | 0.02 |
| 1520 | 393.2 | 24.204 | 0.74 | 0.03 |
| 1560 | 417.9 | 24.125 | 0.71 | 0.03 |
| 1600 | 425.8 | 24.469 | 0.66 | 0.05 |
| 1640 | 437.0 | 24.612 | 0.71 | 0.04 |
| 1680 | 440.3 | 24.586 | 0.70 | 0.04 |
| 1720 | 440.1 | 24.584 | 0.73 | 0.02 |
| 1760 | 477.8 | 24.456 | 0.68 | 0.03 |
| 1800 | 481.2 | 24.594 | 0.67 | 0.03 |
| 1840 | 481.9 | 24.666 | 0.66 | 0.03 |
| 1880 | 501.8 | 24.730 | 0.60 | 0.10 |
| 1920 | 526.0 | 24.664 | 0.57 | 0.11 |
| 1960 | 561.8 | 24.852 | 0.55 | 0.19 |
| 2000 | 568.8 | 24.729 | 0.52 | 0.25 |
| 2040 | 592.1 | 24.770 | 0.47 | 0.36 |
| 2080 | 617.3 | 25.538 | 0.42 | 0.58 |
| 2120 | 657.6 | 27.443 | 0.24 | 0.92 |
| 2160 | 713.4 | 27.462 | 0.07 | 2.78 |
| 2200 | 737.4 | 26.443 | 0.02 | 3.15 |
| 2240 | 754.6 | 26.332 | 0.00 | 4.33 |
| 2280 | 778.6 | 26.403 | 0.00 | 5.49 |
| 2320 | 800.4 | 26.752 | 0.02 | 7.11 |
| 2360 | 826.1 | 27.898 | 0.01 | 7.78 |

Read in the same way, the runs give:

| Run | Order lost (K) | Flows (K) |
| --- | --- | --- |
| 1 | 2000 | 2080 |
| 2 | 1960 | 1960 |
| 3 | 2120 | 2160 |

Over 3 independent heating runs the order was lost at 2027 ± 48 K. That error is the runs' scatter, and leaves out the potential's own. It is the standard error of the mean, or half the step between rows if that is larger.

### The crystal beside its own melt

A second copy of the box was melted, and cooled to 1440 K. That melt and the crystal were each followed there for 8 ps at zero pressure. The enthalpy is from the crystal at rest. Errors are from five blocks, and are doubled, since blocks so short are correlated.

|  | Enthalpy (meV/atom) | V (Å³/atom) |
| --- | --- | --- |
| Crystal | 391.4 ± 14.0 | 23.906 ± 0.132 |
| Melt | 484.3 ± 6.6 | 25.822 ± 0.085 |

So the heat of melting at that temperature is 484.3 − 391.4 = 93 ± 15 meV per atom, and the volume changes by 25.822/23.906 − 1 = 8%. A melt that is thick at that temperature may not have had time to settle, which those errors leave out.

A surface takes away the barrier to melting, so such a melt was stacked on a slab of the crystal 25.3 Å thick, cut across the c axis where that leaves the least dipole. That gave 720 atoms, 40.0 Å long, with two interfaces of 451 Å². Copies settled for 4 ps at each temperature and then ran for 40 ps at zero pressure. Melting takes up heat and freezing gives it out, so the enthalpy shows which side grows. The table has it in meV per atom, from the mean of each run's first three values.

| Time (ps) | 1160 K | 1310 K | 1460 K | 1600 K | 1750 K | 1890 K |
| --- | --- | --- | --- | --- | --- | --- |
| 1 | -4.2 | 2.4 | 1.4 | -1.0 | 4.5 | -2.5 |
| 3 | 2.7 | 2.1 | 4.7 | 7.4 | -5.9 | 4.1 |
| 5 | 1.5 | -4.6 | -6.2 | -6.4 | 1.4 | -1.6 |
| 7 | -1.3 | -4.9 | 4.9 | 2.8 | 19.1 | -6.8 |
| 9 | -7.7 | -2.1 | -1.7 | -14.3 | 20.5 | 15.3 |
| 11 | -7.7 | -3.6 | 10.0 | 12.2 | 41.3 | 1.6 |
| 13 | -12.4 | -12.0 | -9.0 | -1.8 | 30.3 | 6.6 |
| 15 | -7.4 | -8.8 | -8.9 | 3.1 | 25.1 | 22.0 |
| 17 | -12.1 | 0.7 | -0.3 | 1.2 | 32.1 | 17.2 |
| 19 | -4.3 | -3.7 | -12.3 | 11.5 | 40.8 | 25.3 |
| 21 | -9.4 | -10.7 | 2.9 | 2.3 | 52.4 | 17.2 |
| 23 | -8.4 | -3.2 | -8.4 | 1.3 | 39.1 | 4.1 |
| 25 | -9.0 | -6.8 | 5.2 | 10.0 | 42.4 | 12.3 |
| 27 | -14.4 | -6.0 | 1.2 | 9.7 | 35.4 | 19.9 |
| 29 | -11.0 | -2.7 | 6.9 | 14.1 | 34.4 | 19.5 |
| 31 | -8.0 | -12.8 | 3.6 | 6.1 | 25.3 | 23.6 |
| 33 | -9.9 | -4.5 | 4.3 | -0.6 | 32.5 | 26.7 |
| 35 | -5.6 | -5.7 | 16.3 | 11.8 | 36.6 | 27.5 |
| 37 | -8.6 | -4.6 | 15.0 | 12.5 | 32.2 | 24.6 |
| 39 | -14.3 | -8.3 | 6.8 | 9.8 | 30.1 | 32.7 |

The mean of the last three values, over the heat of melting of 93 meV per atom, is the run's rise, which is about the share of the box that melted between those times. It misses what melted sooner, so it can be small in a hot run whose slab has gone. Its error is from the scatter between successive values, taken 1.6 times since they are correlated. The table also gives the share of each element's atoms in the slab that ended within 1.5 Å of where they began, and the share of the melt's atoms within 0.7 Å of the crystal's lattice, carried on beyond its faces, at the start and at the end. A run melts if its rise is over 6% and over twice its error. If instead no element kept 30% of its places, its slab counts as gone, by melting while it settled, provided that a colder run melted. Otherwise it has only left its places, as sliding would do too. It grows if half the melt ends on the lattice, or if the enthalpy fell by 6% and the share on the lattice rose by 10 points, since a cold melt also gives out heat by relaxing.

| T (K) | Rise (%) | O kept (%) | Si kept (%) | S kept (%) | Mn kept (%) | Melt on the lattice (%) | Verdict |
| --- | --- | --- | --- | --- | --- | --- | --- |
| 1160 | -10 ± 4 | 97 | 98 | 94 | 78 | 4 to 2 | steady |
| 1310 | -7 ± 5 | 97 | 99 | 92 | 81 | 5 to 7 | steady |
| 1460 | 14 ± 10 | 94 | 93 | 82 | 69 | 4 to 1 | steady |
| 1600 | 12 ± 10 | 41 | 48 | 28 | 11 | 3 to 3 | steady |
| 1750 | 35 ± 9 | 22 | 9 | 3 | 0 | 3 to 5 | melts |
| 1890 | 30 ± 9 | 0 | 3 | 1 | 2 | 2 to 3 | melts |

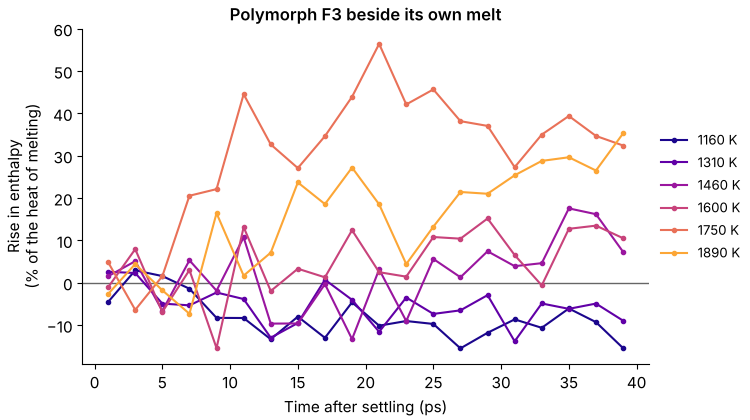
The enthalpy of a box of polymorph F3 and its melt against time, at 6 temperatures, from each run's start and as a share of the heat of melting. A rising line is melting, and a falling one is growth or a relaxing melt. A level line is a slab that neither melts nor grows, or one that has already gone.

Beside its own melt it melted from 1750 K, and at 1600 K did not clearly melt in 40 ps. It was never seen to grow, so the melting point may be well below 1750 K, and below runs in which the slab stood. A complex crystal grows far more slowly than it melts, and a slab this thin can melt a little below the bulk. This is melting to a liquid of the same composition, and a real sample may first split into other compounds, which takes longer than any of these runs.

### Runs at fixed temperatures

Independent runs began from the crystal at rest. Each settled for 10 ps and was measured for 20 ps at zero pressure, and then ran for 20 ps in its mean cell with a weak thermostat, so that the vibrations are undisturbed. The temperatures were chosen from the runs above. The enthalpy is measured from the crystal at rest, and errors are from five blocks.

| T set (K) | T found (K) | Enthalpy (meV/atom) | V (Å³/atom) | a (Å) | b (Å) | c (Å) | α (°) | β (°) | γ (°) |
| --- | --- | --- | --- | --- | --- | --- | --- | --- | --- |
| 300 | 304 | 79.4 ± 0.9 | 23.176 ± 0.032 | 9.711 ± 0.019 | 11.682 ± 0.014 | 13.356 ± 0.014 | 75.62 ± 0.16 | 71.86 ± 0.14 | 81.57 ± 0.15 |
| 550 | 553 | 145.4 ± 0.7 | 23.287 ± 0.057 | 9.661 ± 0.040 | 11.695 ± 0.024 | 13.428 ± 0.018 | 76.04 ± 0.05 | 72.16 ± 0.25 | 81.67 ± 0.04 |
| 825 | 813 | 215.7 ± 2.3 | 23.598 ± 0.074 | 9.802 ± 0.033 | 11.711 ± 0.039 | 13.341 ± 0.012 | 75.99 ± 0.28 | 72.77 ± 0.15 | 82.47 ± 0.28 |
| 1100 | 1089 | 292.9 ± 5.0 | 23.755 ± 0.067 | 9.859 ± 0.049 | 11.705 ± 0.055 | 13.444 ± 0.059 | 75.18 ± 0.28 | 72.35 ± 0.29 | 82.02 ± 0.34 |
| 1350 | 1361 | 370.8 ± 3.7 | 23.882 ± 0.033 | 9.787 ± 0.053 | 11.763 ± 0.050 | 13.594 ± 0.032 | 74.92 ± 0.43 | 72.00 ± 0.21 | 81.76 ± 0.21 |

A run that is still changing shows a drift. These are successive tenths of each measured stretch, as the enthalpy in meV per atom and V in Å³ per atom.

| Tenth | 300 K | 550 K | 825 K | 1100 K | 1350 K |
| --- | --- | --- | --- | --- | --- |
| 1 | 79.9, 23.060 | 142.4, 23.145 | 223.4, 23.548 | 288.0, 23.559 | 379.3, 23.792 |
| 2 | 81.0, 23.199 | 147.5, 23.260 | 207.9, 23.859 | 286.7, 23.628 | 386.5, 24.180 |
| 3 | 76.0, 23.163 | 140.6, 23.135 | 201.7, 23.704 | 287.1, 23.943 | 360.6, 23.969 |
| 4 | 78.1, 23.131 | 147.7, 23.196 | 214.1, 23.610 | 289.7, 23.943 | 374.6, 23.880 |
| 5 | 82.1, 23.211 | 143.9, 23.219 | 214.8, 23.316 | 309.1, 23.856 | 366.7, 23.900 |
| 6 | 82.1, 23.238 | 149.6, 23.223 | 224.6, 23.296 | 314.4, 23.417 | 354.0, 23.833 |
| 7 | 79.8, 23.245 | 144.8, 23.280 | 223.9, 23.548 | 298.7, 23.658 | 373.7, 23.786 |
| 8 | 79.2, 23.307 | 149.7, 23.636 | 218.3, 23.815 | 288.3, 24.092 | 374.4, 23.802 |
| 9 | 79.1, 23.160 | 146.4, 23.338 | 211.9, 23.693 | 279.1, 23.746 | 369.9, 23.958 |
| 10 | 76.9, 23.047 | 141.7, 23.436 | 216.7, 23.588 | 287.4, 23.708 | 368.8, 23.718 |

Straight lines were put through the runs at 300, 550, 825, 1100 and 1350 K. They take the two coldest runs, and further ones for as long as the framework stands, no element diffuses and the relaxed frame stays within 3 meV per atom of the coldest's (below). A line's slope is Σ (T − T̄) y / Σ (T − T̄)², where T is the temperature found and Σ (T − T̄)² = 702556 K². With y = ln V, the volume's expansion is 21.158/702556 = 30 ± 3 × 10⁻⁶/K. The same for a, b and c gives 14 ± 8, 6 ± 4 and 14 ± 6 × 10⁻⁶/K. With y the enthalpy in meV, the heat capacity is 193665/702556 = 0.2757 meV/K per atom, or 3.20 ± 0.04 k. The errors are from the blocks' errors, or from the points' scatter about the line where that is larger. These are means over that range with classical nuclei, and a classical harmonic crystal has exactly 3 k.

### Whether it survives

The last frame of each run was relaxed at 0 K, cell and all. A crystal that only vibrated returns to its starting energy, one that gathered defects ends above it, and an end below it is a lower structure or distortion that this box can hold. The framework counts as standing if the order's mean over the atoms is over 0.2 and some element's is over 0.3.

| T (K) | O order | Si order | S order | Mn order | Mean order | Relaxed energy (meV/atom) | Relaxed V (Å³/atom) | Atoms off their sites |
| --- | --- | --- | --- | --- | --- | --- | --- | --- |
| 300 | 0.98 | 0.98 | 0.96 | 0.97 | 0.97 | 0.0 | 22.944 | 0 |
| 550 | 0.95 | 0.95 | 0.88 | 0.93 | 0.90 | 0.0 | 22.940 | 0 |
| 825 | 0.95 | 0.94 | 0.86 | 0.90 | 0.89 | 0.0 | 22.943 | 0 |
| 1100 | 0.91 | 0.90 | 0.79 | 0.84 | 0.83 | 0.0 | 22.931 | 0 |
| 1350 | 0.88 | 0.87 | 0.72 | 0.80 | 0.77 | 0.0 | 22.940 | 0 |

The framework stood for 50 ps at 300, 550, 825, 1100 and 1350 K. Relaxed at 0 K, the last frame from 300, 550, 825, 1100 and 1350 K returned to the starting structure. Most Mn atoms were at some time over 1 Å from their first site at 1350 K, though no D was resolved. Wide swings, groups that turn or tilt, and a few hops can each do that. No element's own diffusion was resolved while the framework stood.

### Thermal motion

The atoms' paths were followed over the last 40 ps of each run.

The mean squared displacement of O, in Å²:

| Time (ps) | 300 K | 550 K | 825 K | 1100 K | 1350 K |
| --- | --- | --- | --- | --- | --- |
| 0.05 | 0.052 | 0.093 | 0.139 | 0.185 | 0.225 |
| 0.10 | 0.077 | 0.140 | 0.203 | 0.271 | 0.331 |
| 0.15 | 0.115 | 0.213 | 0.308 | 0.410 | 0.506 |
| 0.25 | 0.174 | 0.311 | 0.448 | 0.600 | 0.739 |
| 0.45 | 0.228 | 0.384 | 0.564 | 0.757 | 0.969 |
| 0.75 | 0.200 | 0.346 | 0.498 | 0.694 | 0.897 |
| 1.35 | 0.152 | 0.278 | 0.418 | 0.561 | 0.738 |
| 2.30 | 0.183 | 0.307 | 0.470 | 0.652 | 0.828 |
| 4.00 | 0.159 | 0.303 | 0.440 | 0.614 | 0.762 |
| 6.00 | 0.185 | 0.279 | 0.472 | 0.568 | 0.742 |
| 8.00 | 0.190 | 0.275 | 0.459 | 0.619 | 0.727 |
| 10.00 | 0.176 | 0.275 | 0.447 | 0.616 | 0.783 |
| 12.00 | 0.183 | 0.276 | 0.471 | 0.655 | 0.784 |
| 14.00 | 0.158 | 0.263 | 0.447 | 0.542 | 0.800 |
| 16.00 | 0.186 | 0.281 | 0.398 | 0.604 | 0.811 |

The mean squared displacement of Si, in Å²:

| Time (ps) | 300 K | 550 K | 825 K | 1100 K | 1350 K |
| --- | --- | --- | --- | --- | --- |
| 0.05 | 0.021 | 0.039 | 0.060 | 0.082 | 0.104 |
| 0.10 | 0.046 | 0.083 | 0.127 | 0.172 | 0.217 |
| 0.15 | 0.059 | 0.107 | 0.162 | 0.217 | 0.276 |
| 0.25 | 0.085 | 0.147 | 0.226 | 0.306 | 0.394 |
| 0.45 | 0.114 | 0.186 | 0.288 | 0.395 | 0.516 |
| 0.75 | 0.096 | 0.156 | 0.240 | 0.348 | 0.451 |
| 1.35 | 0.076 | 0.135 | 0.208 | 0.287 | 0.387 |
| 2.30 | 0.092 | 0.147 | 0.229 | 0.329 | 0.427 |
| 4.00 | 0.081 | 0.142 | 0.214 | 0.301 | 0.395 |
| 6.00 | 0.090 | 0.139 | 0.229 | 0.292 | 0.398 |
| 8.00 | 0.095 | 0.140 | 0.226 | 0.330 | 0.384 |
| 10.00 | 0.079 | 0.139 | 0.236 | 0.301 | 0.412 |
| 12.00 | 0.088 | 0.133 | 0.225 | 0.333 | 0.413 |
| 14.00 | 0.075 | 0.134 | 0.227 | 0.282 | 0.399 |
| 16.00 | 0.095 | 0.138 | 0.202 | 0.318 | 0.410 |

The mean squared displacement of S, in Å²:

| Time (ps) | 300 K | 550 K | 825 K | 1100 K | 1350 K |
| --- | --- | --- | --- | --- | --- |
| 0.05 | 0.035 | 0.064 | 0.098 | 0.132 | 0.165 |
| 0.10 | 0.077 | 0.141 | 0.215 | 0.289 | 0.364 |
| 0.15 | 0.109 | 0.200 | 0.304 | 0.407 | 0.515 |
| 0.25 | 0.155 | 0.275 | 0.419 | 0.572 | 0.728 |
| 0.45 | 0.182 | 0.303 | 0.477 | 0.672 | 0.886 |
| 0.75 | 0.153 | 0.259 | 0.406 | 0.591 | 0.787 |
| 1.35 | 0.130 | 0.236 | 0.370 | 0.522 | 0.727 |
| 2.30 | 0.150 | 0.252 | 0.397 | 0.571 | 0.787 |
| 4.00 | 0.134 | 0.242 | 0.368 | 0.527 | 0.736 |
| 6.00 | 0.148 | 0.235 | 0.389 | 0.519 | 0.759 |
| 8.00 | 0.155 | 0.239 | 0.387 | 0.565 | 0.732 |
| 10.00 | 0.135 | 0.228 | 0.405 | 0.549 | 0.763 |
| 12.00 | 0.145 | 0.226 | 0.386 | 0.531 | 0.782 |
| 14.00 | 0.134 | 0.236 | 0.402 | 0.508 | 0.790 |
| 16.00 | 0.156 | 0.248 | 0.371 | 0.544 | 0.786 |

The mean squared displacement of Mn, in Å²:

| Time (ps) | 300 K | 550 K | 825 K | 1100 K | 1350 K |
| --- | --- | --- | --- | --- | --- |
| 0.05 | 0.028 | 0.051 | 0.079 | 0.104 | 0.130 |
| 0.10 | 0.072 | 0.135 | 0.213 | 0.286 | 0.365 |
| 0.15 | 0.110 | 0.208 | 0.333 | 0.454 | 0.594 |
| 0.25 | 0.152 | 0.284 | 0.471 | 0.664 | 0.905 |
| 0.45 | 0.146 | 0.256 | 0.457 | 0.692 | 1.043 |
| 0.75 | 0.133 | 0.239 | 0.410 | 0.646 | 0.959 |
| 1.35 | 0.115 | 0.223 | 0.381 | 0.587 | 0.940 |
| 2.30 | 0.126 | 0.228 | 0.398 | 0.647 | 0.984 |
| 4.00 | 0.122 | 0.223 | 0.390 | 0.611 | 0.964 |
| 6.00 | 0.132 | 0.223 | 0.385 | 0.600 | 1.015 |
| 8.00 | 0.134 | 0.222 | 0.388 | 0.630 | 0.962 |
| 10.00 | 0.125 | 0.216 | 0.424 | 0.595 | 1.005 |
| 12.00 | 0.128 | 0.218 | 0.410 | 0.658 | 1.002 |
| 14.00 | 0.121 | 0.224 | 0.386 | 0.600 | 0.973 |
| 16.00 | 0.135 | 0.236 | 0.355 | 0.600 | 0.919 |

U is the variance of an atom's position along one direction, for the atoms that kept to one site, with their mean position over each picosecond within 1 Å of it, and B = 8π²U is the thermal factor that diffraction would measure. Their errors are from the scatter among copies of one site, and from how far the run was off its temperature, and are doubled, since the copies don't move independently. The counts and the furthest move compare an atom's mean position in the last picosecond with that in the first, so they leave out vibration and fast turning. D is a sixth of the slope of the mean squared displacement, between a tenth and four tenths of the run. It is resolved if it's over three times its error, from resampling the atoms, and ten atoms went beyond 2 Å, or if it's over twice its error and five went beyond 6 Å. The element then diffuses if two went beyond 6 Å, and otherwise D is an upper limit. Short of that, it changes place if any atom went beyond 2 Å, and strays if over a quarter of its atoms didn't keep to one site. Otherwise it vibrates, off its site if half its atoms ended over 0.5 Å from any.

| T (K) | Element | Atoms | Kept one site | Median from a site (Å) | U (Å²) | B (Å²) | Over 2 Å | Over 6 Å | Furthest (Å) | D (cm²/s) | Verdict |
| --- | --- | --- | --- | --- | --- | --- | --- | --- | --- | --- | --- |
| 300 | O | 16 | 16 | 0.11 | 0.0283 ± 0.0012 | 2.24 ± 0.10 | 0 | 0 | 0.1 | not resolved | vibrates |
| 300 | Si | 48 | 48 | 0.07 | 0.0140 ± 0.0004 | 1.10 ± 0.03 | 0 | 0 | 0.1 | not resolved | vibrates |
| 300 | S | 144 | 144 | 0.08 | 0.0234 ± 0.0007 | 1.84 ± 0.05 | 0 | 0 | 0.2 | not resolved | vibrates |
| 300 | Mn | 32 | 32 | 0.07 | 0.0205 ± 0.0007 | 1.62 ± 0.06 | 0 | 0 | 0.2 | not resolved | vibrates |
| 550 | O | 16 | 16 | 0.15 | 0.0497 ± 0.0012 | 3.92 ± 0.10 | 0 | 0 | 0.2 | not resolved | vibrates |
| 550 | Si | 48 | 48 | 0.09 | 0.0237 ± 0.0004 | 1.87 ± 0.03 | 0 | 0 | 0.2 | not resolved | vibrates |
| 550 | S | 144 | 144 | 0.11 | 0.0406 ± 0.0007 | 3.20 ± 0.05 | 0 | 0 | 0.4 | not resolved | vibrates |
| 550 | Mn | 32 | 32 | 0.09 | 0.0378 ± 0.0012 | 2.99 ± 0.09 | 0 | 0 | 0.2 | not resolved | vibrates |
| 825 | O | 16 | 16 | 0.21 | 0.0734 ± 0.0033 | 5.79 ± 0.26 | 0 | 0 | 0.4 | not resolved | vibrates |
| 825 | Si | 48 | 48 | 0.13 | 0.0368 ± 0.0012 | 2.90 ± 0.10 | 0 | 0 | 0.4 | not resolved | vibrates |
| 825 | S | 144 | 144 | 0.15 | 0.0638 ± 0.0020 | 5.04 ± 0.16 | 0 | 0 | 0.6 | not resolved | vibrates |
| 825 | Mn | 32 | 31 | 0.11 | 0.0656 ± 0.0026 | 5.18 ± 0.21 | 0 | 0 | 0.4 | not resolved | vibrates |
| 1100 | O | 16 | 16 | 0.29 | 0.1017 ± 0.0034 | 8.03 ± 0.27 | 0 | 0 | 0.4 | not resolved | vibrates |
| 1100 | Si | 48 | 48 | 0.16 | 0.0516 ± 0.0012 | 4.08 ± 0.10 | 0 | 0 | 0.3 | not resolved | vibrates |
| 1100 | S | 144 | 142 | 0.21 | 0.0907 ± 0.0022 | 7.16 ± 0.18 | 0 | 0 | 0.7 | not resolved | vibrates |
| 1100 | Mn | 32 | 26 | 0.20 | 0.0994 ± 0.0055 | 7.85 ± 0.44 | 0 | 0 | 0.6 | not resolved | vibrates |
| 1350 | O | 16 | 13 | 0.23 | 0.1312 ± 0.0059 | 10.36 ± 0.47 | 0 | 0 | 0.5 | not resolved | vibrates |
| 1350 | Si | 48 | 48 | 0.16 | 0.0682 ± 0.0017 | 5.39 ± 0.14 | 0 | 0 | 0.4 | not resolved | vibrates |
| 1350 | S | 144 | 122 | 0.22 | 0.1154 ± 0.0023 | 9.11 ± 0.18 | 0 | 0 | 0.9 | not resolved | vibrates |
| 1350 | Mn | 32 | 15 | 0.16 | 0.1413 ± 0.0067 | 11.15 ± 0.53 | 0 | 0 | 1.7 | not resolved | strays |

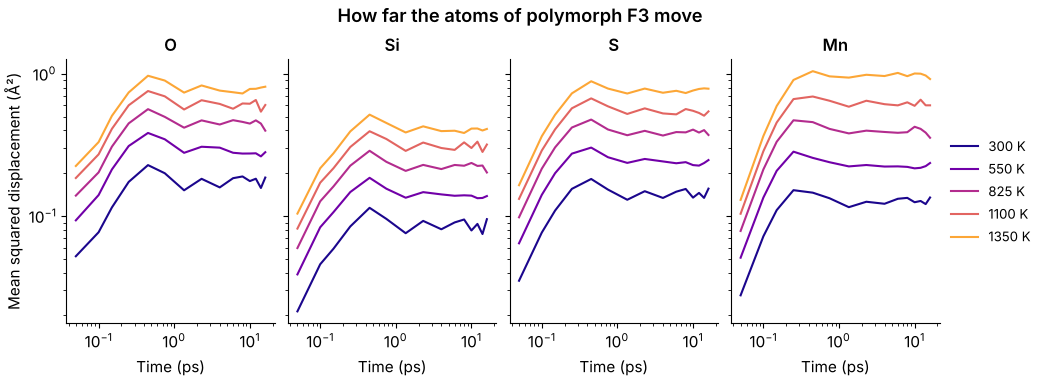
Each element's mean squared displacement against time in polymorph F3, with no defects put in. A level line is bounded motion, such as vibration or a group's turning, and one that keeps rising is hopping, diffusion or the sliding of layers or chains.

### Radial distributions

g(r) is the density of one element's atoms at a distance r from another's, over their mean density. It was gathered in the mean cell in steps of 0.05 Å, and is printed in steps of 0.1 Å from the first that isn't empty.

At 300 K:

| r (Å) | O–O | O–Si | O–S | O–Mn | Si–Si | Si–S | Si–Mn | S–S | S–Mn | Mn–Mn |
| --- | --- | --- | --- | --- | --- | --- | --- | --- | --- | --- |
| 1.55 | 0 | 20.50 | 0 | 0 | 0 | 0 | 0 | 0 | 0 | 0 |
| 1.65 | 0 | 49.39 | 0 | 0 | 0 | 0 | 0 | 0 | 0 | 0 |
| 1.75 | 0 | 0.58 | 0 | 0 | 0 | 0 | 0 | 0 | 0 | 0 |
| 1.85 | 0 | 0 | 0 | 0 | 0 | 0 | 0 | 0 | 0 | 0 |
| 1.95 | 0 | 0 | 0 | 0 | 0 | 0.07 | 0 | 0.15 | 0 | 0 |
| 2.05 | 0 | 0 | 0 | 0 | 0 | 6.38 | 0 | 2.11 | 0 | 0 |
| 2.15 | 0 | 0 | 0 | 0 | 0 | 13.71 | 0 | 0.89 | 0 | 0 |
| 2.25 | 0 | 0 | 0 | 0 | 0 | 2.35 | 0 | 0.02 | 0.35 | 0 |
| 2.35 | 0 | 0 | 0 | 0 | 0 | 0.04 | 0 | 0 | 4.76 | 0 |
| 2.45 | 0 | 0 | 0 | 0 | 0 | 0 | 0 | 0 | 8.67 | 0 |
| 2.55 | 0 | 0 | 0 | 0 | 0 | 0 | 0 | 0 | 4.85 | 0 |
| 2.65 | 0 | 0 | 0.01 | 0 | 0 | 0 | 0 | 0 | 1.50 | 0 |
| 2.75 | 0 | 0 | 0.21 | 0 | 0 | 0 | 0 | 0 | 0.81 | 0 |
| 2.85 | 0 | 0 | 1.80 | 0 | 0 | 0.04 | 0 | 0 | 0.56 | 0.02 |
| 2.95 | 0 | 0 | 5.94 | 0 | 0.02 | 0.19 | 0.05 | 0 | 0.42 | 0.20 |
| 3.05 | 0 | 0 | 7.53 | 0 | 0.25 | 0.37 | 1.05 | 0.03 | 0.26 | 1.38 |
| 3.15 | 0 | 0 | 3.90 | 0 | 3.32 | 0.40 | 2.76 | 0.27 | 0.14 | 2.82 |
| 3.25 | 0 | 0 | 0.92 | 0 | 3.51 | 0.42 | 3.90 | 1.07 | 0.10 | 4.14 |
| 3.35 | 0 | 0 | 0.45 | 0 | 2.56 | 0.38 | 3.53 | 1.86 | 0.09 | 3.00 |
| 3.45 | 0 | 0 | 0.56 | 0.07 | 3.35 | 0.18 | 3.26 | 2.53 | 0.09 | 1.28 |
| 3.55 | 0 | 0 | 0.47 | 0.26 | 2.34 | 0.08 | 2.76 | 2.73 | 0.20 | 0.21 |
| 3.65 | 0 | 0 | 0.48 | 0.97 | 0.90 | 0.15 | 2.32 | 2.48 | 0.39 | 0 |
| 3.75 | 0 | 0 | 0.34 | 1.53 | 0.12 | 0.42 | 2.36 | 2.04 | 0.75 | 0.02 |
| 3.85 | 0 | 0.01 | 0.27 | 2.01 | 0.02 | 0.73 | 1.99 | 1.59 | 0.95 | 0 |
| 3.95 | 0 | 0.02 | 0.24 | 1.74 | 0 | 0.99 | 1.67 | 1.48 | 0.95 | 0 |
| 4.05 | 0 | 0.11 | 0.33 | 1.20 | 0 | 1.06 | 1.40 | 1.40 | 1.00 | 0 |
| 4.15 | 0 | 0.25 | 0.45 | 0.94 | 0 | 1.13 | 0.92 | 1.35 | 1.04 | 0 |
| 4.25 | 0 | 0.76 | 0.54 | 0.53 | 0 | 1.38 | 0.60 | 1.15 | 1.00 | 0.03 |
| 4.35 | 0 | 1.33 | 0.76 | 0.58 | 0 | 1.69 | 0.24 | 1.05 | 0.95 | 0.03 |
| 4.45 | 0 | 1.25 | 1.11 | 0.62 | 0 | 1.71 | 0.12 | 0.92 | 0.91 | 0.25 |
| 4.55 | 0 | 0.76 | 1.43 | 1.09 | 0 | 1.47 | 0.04 | 0.81 | 1.11 | 0.91 |
| 4.65 | 0 | 0.84 | 1.39 | 1.12 | 0 | 1.15 | 0.01 | 0.67 | 1.17 | 2.04 |
| 4.75 | 0 | 1.68 | 1.02 | 1.91 | 0 | 0.98 | 0.03 | 0.54 | 1.13 | 3.04 |
| 4.85 | 0 | 1.28 | 0.95 | 2.91 | 0 | 1.03 | 0.04 | 0.49 | 1.10 | 2.93 |
| 4.95 | 0 | 0.45 | 0.97 | 3.17 | 0 | 1.18 | 0.23 | 0.54 | 1.00 | 1.61 |
| 5.05 | 0 | 0.04 | 0.91 | 2.99 | 0 | 1.35 | 0.45 | 0.63 | 0.98 | 0.84 |
| 5.15 | 0 | 0.01 | 0.90 | 2.66 | 0.03 | 1.38 | 0.73 | 0.69 | 1.03 | 0.24 |
| 5.25 | 0 | 0.02 | 0.85 | 1.75 | 0.22 | 1.49 | 1.02 | 0.71 | 1.12 | 0.09 |
| 5.35 | 0 | 0.07 | 0.93 | 1.09 | 0.66 | 1.38 | 1.36 | 0.73 | 1.14 | 0.02 |
| 5.45 | 0 | 0.12 | 1.27 | 0.93 | 1.38 | 1.27 | 1.45 | 0.75 | 1.12 | 0.01 |
| 5.55 | 0 | 0.28 | 1.51 | 0.93 | 1.88 | 1.18 | 1.39 | 0.71 | 1.12 | 0 |
| 5.65 | 0.02 | 0.35 | 1.44 | 0.82 | 1.42 | 1.13 | 1.33 | 0.73 | 1.16 | 0 |
| 5.75 | 0 | 0.60 | 1.28 | 0.87 | 1.05 | 0.95 | 1.13 | 0.84 | 1.17 | 0 |
| 5.85 | 0.04 | 0.81 | 1.20 | 1.06 | 1.18 | 0.90 | 1.03 | 0.98 | 1.19 | 0 |
| 5.95 | 0.08 | 0.98 | 1.08 | 1.18 | 1.21 | 0.90 | 0.80 | 1.09 | 1.17 | 0 |

At 550 K:

| r (Å) | O–O | O–Si | O–S | O–Mn | Si–Si | Si–S | Si–Mn | S–S | S–Mn | Mn–Mn |
| --- | --- | --- | --- | --- | --- | --- | --- | --- | --- | --- |
| 1.45 | 0 | 0.11 | 0 | 0 | 0 | 0 | 0 | 0 | 0 | 0 |
| 1.55 | 0 | 23.86 | 0 | 0 | 0 | 0 | 0 | 0 | 0 | 0 |
| 1.65 | 0 | 44.62 | 0 | 0 | 0 | 0 | 0 | 0 | 0 | 0 |
| 1.75 | 0 | 2.10 | 0 | 0 | 0 | 0 | 0 | 0 | 0 | 0 |
| 1.85 | 0 | 0 | 0 | 0 | 0 | 0 | 0 | 0 | 0 | 0 |
| 1.95 | 0 | 0 | 0 | 0 | 0 | 0.25 | 0 | 0.31 | 0 | 0 |
| 2.05 | 0 | 0 | 0 | 0 | 0 | 6.70 | 0 | 1.77 | 0 | 0 |
| 2.15 | 0 | 0 | 0 | 0 | 0 | 11.99 | 0 | 0.99 | 0.01 | 0 |
| 2.25 | 0 | 0 | 0 | 0 | 0 | 3.35 | 0 | 0.10 | 0.79 | 0 |
| 2.35 | 0 | 0 | 0 | 0 | 0 | 0.25 | 0 | 0 | 4.61 | 0 |
| 2.45 | 0 | 0 | 0 | 0 | 0 | 0.01 | 0 | 0 | 7.25 | 0 |
| 2.55 | 0 | 0 | 0.01 | 0 | 0 | 0 | 0 | 0 | 4.84 | 0 |
| 2.65 | 0 | 0 | 0.04 | 0 | 0 | 0 | 0 | 0 | 2.12 | 0 |
| 2.75 | 0 | 0 | 0.58 | 0 | 0 | 0.02 | 0 | 0 | 0.94 | 0 |
| 2.85 | 0 | 0 | 2.41 | 0 | 0 | 0.06 | 0.08 | 0 | 0.54 | 0.02 |
| 2.95 | 0 | 0 | 5.22 | 0 | 0.02 | 0.15 | 0.30 | 0.02 | 0.43 | 0.26 |
| 3.05 | 0 | 0 | 6.34 | 0 | 0.63 | 0.30 | 1.26 | 0.13 | 0.29 | 1.19 |
| 3.15 | 0 | 0 | 4.16 | 0 | 3.49 | 0.40 | 2.45 | 0.43 | 0.21 | 1.84 |
| 3.25 | 0 | 0 | 1.49 | 0.02 | 3.26 | 0.41 | 3.21 | 1.12 | 0.19 | 2.87 |
| 3.35 | 0 | 0 | 0.53 | 0.09 | 2.60 | 0.36 | 3.26 | 1.92 | 0.20 | 2.84 |
| 3.45 | 0 | 0 | 0.40 | 0.28 | 2.65 | 0.28 | 3.12 | 2.39 | 0.21 | 2.10 |
| 3.55 | 0 | 0 | 0.36 | 0.48 | 2.28 | 0.17 | 3.13 | 2.52 | 0.32 | 1.13 |
| 3.65 | 0 | 0 | 0.49 | 1.07 | 1.14 | 0.25 | 2.65 | 2.34 | 0.51 | 0.28 |
| 3.75 | 0 | 0 | 0.41 | 1.19 | 0.32 | 0.46 | 2.22 | 2.06 | 0.66 | 0.07 |
| 3.85 | 0 | 0.02 | 0.40 | 1.39 | 0.08 | 0.64 | 1.98 | 1.61 | 0.86 | 0.05 |
| 3.95 | 0 | 0.07 | 0.41 | 1.56 | 0.01 | 0.88 | 1.62 | 1.39 | 0.91 | 0 |
| 4.05 | 0 | 0.25 | 0.44 | 1.48 | 0 | 1.06 | 1.22 | 1.37 | 0.92 | 0.01 |
| 4.15 | 0 | 0.52 | 0.45 | 0.84 | 0 | 1.20 | 0.83 | 1.27 | 0.95 | 0.01 |
| 4.25 | 0 | 0.70 | 0.58 | 0.91 | 0 | 1.42 | 0.63 | 1.17 | 0.94 | 0.04 |
| 4.35 | 0 | 0.88 | 0.74 | 0.74 | 0 | 1.57 | 0.43 | 1.09 | 0.94 | 0.09 |
| 4.45 | 0 | 1.08 | 0.97 | 0.90 | 0 | 1.57 | 0.23 | 0.98 | 1.03 | 0.44 |
| 4.55 | 0 | 0.90 | 1.24 | 0.97 | 0 | 1.45 | 0.16 | 0.83 | 1.02 | 1.00 |
| 4.65 | 0 | 1.00 | 1.28 | 1.13 | 0 | 1.16 | 0.09 | 0.73 | 1.07 | 1.96 |
| 4.75 | 0 | 1.38 | 1.08 | 1.95 | 0 | 1.11 | 0.10 | 0.63 | 1.10 | 2.70 |
| 4.85 | 0 | 1.19 | 0.96 | 2.61 | 0 | 1.08 | 0.17 | 0.60 | 1.08 | 2.45 |
| 4.95 | 0 | 0.61 | 0.88 | 2.95 | 0 | 1.18 | 0.34 | 0.58 | 1.04 | 1.65 |
| 5.05 | 0 | 0.20 | 0.88 | 3.07 | 0.04 | 1.26 | 0.55 | 0.64 | 1.03 | 0.96 |
| 5.15 | 0 | 0.03 | 0.97 | 2.57 | 0.13 | 1.38 | 0.78 | 0.64 | 1.06 | 0.43 |
| 5.25 | 0 | 0.05 | 1.09 | 1.65 | 0.41 | 1.43 | 1.05 | 0.69 | 1.10 | 0.18 |
| 5.35 | 0 | 0.10 | 1.06 | 1.22 | 0.82 | 1.33 | 1.24 | 0.70 | 1.15 | 0.09 |
| 5.45 | 0 | 0.19 | 1.26 | 1.12 | 1.25 | 1.23 | 1.27 | 0.69 | 1.15 | 0.02 |
| 5.55 | 0 | 0.30 | 1.33 | 1.04 | 1.37 | 1.21 | 1.28 | 0.71 | 1.15 | 0.01 |
| 5.65 | 0 | 0.50 | 1.33 | 1.13 | 1.25 | 1.07 | 1.13 | 0.78 | 1.16 | 0.02 |
| 5.75 | 0 | 0.62 | 1.25 | 1.17 | 1.19 | 1.03 | 1.11 | 0.87 | 1.19 | 0.02 |
| 5.85 | 0.22 | 0.80 | 1.19 | 1.05 | 1.22 | 0.92 | 1.02 | 1.01 | 1.19 | 0 |
| 5.95 | 0.10 | 0.91 | 1.08 | 1.21 | 1.22 | 0.89 | 0.89 | 1.06 | 1.17 | 0 |

At 825 K:

| r (Å) | O–O | O–Si | O–S | O–Mn | Si–Si | Si–S | Si–Mn | S–S | S–Mn | Mn–Mn |
| --- | --- | --- | --- | --- | --- | --- | --- | --- | --- | --- |
| 1.45 | 0 | 0.16 | 0 | 0 | 0 | 0 | 0 | 0 | 0 | 0 |
| 1.55 | 0 | 23.72 | 0 | 0 | 0 | 0 | 0 | 0 | 0 | 0 |
| 1.65 | 0 | 41.65 | 0 | 0 | 0 | 0 | 0 | 0 | 0 | 0 |
| 1.75 | 0 | 5.41 | 0 | 0 | 0 | 0 | 0 | 0 | 0 | 0 |
| 1.85 | 0 | 0.17 | 0 | 0 | 0 | 0 | 0 | 0.01 | 0 | 0 |
| 1.95 | 0 | 0 | 0 | 0 | 0 | 0.68 | 0 | 0.41 | 0 | 0 |
| 2.05 | 0 | 0 | 0 | 0 | 0 | 6.72 | 0 | 1.60 | 0 | 0 |
| 2.15 | 0 | 0 | 0 | 0 | 0 | 10.46 | 0 | 0.95 | 0.12 | 0 |
| 2.25 | 0 | 0 | 0 | 0 | 0 | 4.15 | 0 | 0.22 | 1.41 | 0 |
| 2.35 | 0 | 0 | 0 | 0 | 0 | 0.69 | 0 | 0.02 | 4.42 | 0 |
| 2.45 | 0 | 0 | 0 | 0 | 0 | 0.07 | 0 | 0 | 5.85 | 0 |
| 2.55 | 0 | 0 | 0.02 | 0 | 0 | 0 | 0 | 0 | 4.48 | 0 |
| 2.65 | 0 | 0 | 0.22 | 0 | 0 | 0 | 0 | 0 | 2.71 | 0 |
| 2.75 | 0 | 0 | 0.84 | 0 | 0 | 0.03 | 0.05 | 0 | 1.25 | 0 |
| 2.85 | 0 | 0 | 2.66 | 0 | 0.01 | 0.08 | 0.16 | 0.01 | 0.77 | 0.11 |
| 2.95 | 0 | 0 | 4.67 | 0.02 | 0.07 | 0.17 | 0.60 | 0.05 | 0.46 | 0.38 |
| 3.05 | 0 | 0 | 5.39 | 0 | 1.12 | 0.32 | 1.64 | 0.20 | 0.35 | 0.91 |
| 3.15 | 0 | 0 | 4.22 | 0.07 | 3.06 | 0.38 | 2.23 | 0.58 | 0.28 | 1.70 |
| 3.25 | 0 | 0 | 2.06 | 0.13 | 3.06 | 0.39 | 2.75 | 1.24 | 0.27 | 2.24 |
| 3.35 | 0 | 0 | 0.93 | 0.16 | 2.53 | 0.37 | 3.15 | 1.81 | 0.27 | 2.25 |
| 3.45 | 0 | 0 | 0.42 | 0.33 | 2.72 | 0.26 | 3.00 | 2.24 | 0.27 | 2.10 |
| 3.55 | 0 | 0 | 0.38 | 0.63 | 2.02 | 0.23 | 2.73 | 2.39 | 0.38 | 1.28 |
| 3.65 | 0 | 0 | 0.41 | 0.94 | 1.25 | 0.32 | 2.61 | 2.22 | 0.48 | 0.74 |
| 3.75 | 0 | 0.01 | 0.43 | 1.20 | 0.53 | 0.46 | 2.30 | 1.91 | 0.58 | 0.43 |
| 3.85 | 0 | 0.06 | 0.44 | 1.21 | 0.19 | 0.66 | 2.00 | 1.61 | 0.78 | 0.18 |
| 3.95 | 0 | 0.10 | 0.35 | 1.33 | 0.07 | 0.84 | 1.67 | 1.49 | 0.85 | 0.09 |
| 4.05 | 0 | 0.30 | 0.46 | 1.38 | 0 | 1.07 | 1.39 | 1.39 | 0.82 | 0.07 |
| 4.15 | 0 | 0.40 | 0.52 | 1.07 | 0 | 1.22 | 0.95 | 1.28 | 0.92 | 0.08 |
| 4.25 | 0 | 0.65 | 0.55 | 1.08 | 0 | 1.39 | 0.68 | 1.15 | 0.94 | 0.20 |
| 4.35 | 0 | 0.81 | 0.71 | 0.98 | 0 | 1.43 | 0.41 | 1.10 | 0.97 | 0.24 |
| 4.45 | 0 | 0.92 | 0.94 | 0.85 | 0 | 1.49 | 0.34 | 0.99 | 1.05 | 0.74 |
| 4.55 | 0 | 1.08 | 1.05 | 1.15 | 0 | 1.33 | 0.22 | 0.83 | 1.06 | 1.24 |
| 4.65 | 0 | 1.11 | 1.04 | 1.25 | 0 | 1.23 | 0.17 | 0.75 | 1.10 | 1.78 |
| 4.75 | 0 | 1.32 | 1.01 | 1.95 | 0 | 1.08 | 0.23 | 0.70 | 1.11 | 1.87 |
| 4.85 | 0 | 1.06 | 0.94 | 2.28 | 0 | 1.06 | 0.20 | 0.64 | 1.06 | 2.03 |
| 4.95 | 0 | 0.68 | 0.98 | 3.21 | 0.02 | 1.11 | 0.45 | 0.65 | 1.05 | 1.46 |
| 5.05 | 0 | 0.33 | 0.91 | 2.77 | 0.07 | 1.22 | 0.57 | 0.63 | 1.08 | 0.98 |
| 5.15 | 0 | 0.16 | 1.07 | 2.17 | 0.22 | 1.36 | 0.67 | 0.63 | 1.08 | 0.73 |
| 5.25 | 0 | 0.08 | 1.11 | 1.84 | 0.40 | 1.40 | 0.85 | 0.63 | 1.06 | 0.35 |
| 5.35 | 0 | 0.21 | 1.18 | 1.43 | 0.72 | 1.33 | 1.08 | 0.69 | 1.09 | 0.20 |
| 5.45 | 0 | 0.26 | 1.27 | 1.04 | 1.06 | 1.31 | 1.08 | 0.69 | 1.13 | 0.12 |
| 5.55 | 0 | 0.34 | 1.27 | 0.94 | 1.24 | 1.20 | 1.25 | 0.74 | 1.13 | 0.05 |
| 5.65 | 0 | 0.40 | 1.36 | 1.01 | 1.42 | 1.12 | 1.19 | 0.81 | 1.09 | 0.03 |
| 5.75 | 0.13 | 0.55 | 1.34 | 1.01 | 1.34 | 1.08 | 1.13 | 0.88 | 1.12 | 0.04 |
| 5.85 | 0.10 | 0.71 | 1.22 | 0.96 | 1.27 | 1.03 | 1.11 | 0.99 | 1.12 | 0.02 |
| 5.95 | 0.24 | 0.90 | 1.05 | 1.07 | 1.14 | 0.92 | 1.05 | 1.00 | 1.16 | 0.01 |

At 1100 K:

| r (Å) | O–O | O–Si | O–S | O–Mn | Si–Si | Si–S | Si–Mn | S–S | S–Mn | Mn–Mn |
| --- | --- | --- | --- | --- | --- | --- | --- | --- | --- | --- |
| 1.45 | 0 | 0.71 | 0 | 0 | 0 | 0 | 0 | 0 | 0 | 0 |
| 1.55 | 0 | 22.99 | 0 | 0 | 0 | 0 | 0 | 0 | 0 | 0 |
| 1.65 | 0 | 39.55 | 0 | 0 | 0 | 0 | 0 | 0 | 0 | 0 |
| 1.75 | 0 | 7.50 | 0 | 0 | 0 | 0 | 0 | 0 | 0 | 0 |
| 1.85 | 0 | 0.49 | 0 | 0 | 0 | 0.02 | 0 | 0.04 | 0 | 0 |
| 1.95 | 0 | 0 | 0 | 0 | 0 | 1.04 | 0 | 0.54 | 0 | 0 |
| 2.05 | 0 | 0 | 0 | 0 | 0 | 6.68 | 0 | 1.32 | 0.01 | 0 |
| 2.15 | 0 | 0 | 0 | 0 | 0 | 9.13 | 0 | 0.98 | 0.29 | 0 |
| 2.25 | 0 | 0 | 0 | 0 | 0 | 4.49 | 0 | 0.27 | 1.74 | 0 |
| 2.35 | 0 | 0 | 0.01 | 0 | 0 | 1.20 | 0 | 0.05 | 4.36 | 0 |
| 2.45 | 0 | 0 | 0.01 | 0 | 0 | 0.21 | 0 | 0.01 | 5.09 | 0 |
| 2.55 | 0 | 0 | 0.08 | 0 | 0 | 0.02 | 0 | 0 | 4.25 | 0 |
| 2.65 | 0 | 0 | 0.34 | 0.03 | 0 | 0.03 | 0.01 | 0 | 2.56 | 0.03 |
| 2.75 | 0 | 0 | 1.19 | 0 | 0 | 0.06 | 0.07 | 0 | 1.52 | 0.07 |
| 2.85 | 0 | 0 | 2.81 | 0 | 0.03 | 0.09 | 0.30 | 0.04 | 0.80 | 0.26 |
| 2.95 | 0 | 0 | 4.07 | 0 | 0.25 | 0.18 | 0.73 | 0.10 | 0.54 | 0.61 |
| 3.05 | 0 | 0 | 5.07 | 0.02 | 1.23 | 0.28 | 1.30 | 0.31 | 0.39 | 0.84 |
| 3.15 | 0 | 0 | 4.08 | 0.05 | 3.07 | 0.31 | 1.96 | 0.70 | 0.33 | 1.70 |
| 3.25 | 0 | 0 | 2.35 | 0.13 | 2.89 | 0.37 | 2.69 | 1.22 | 0.33 | 1.91 |
| 3.35 | 0 | 0 | 1.17 | 0.19 | 2.40 | 0.35 | 2.83 | 1.82 | 0.31 | 2.10 |
| 3.45 | 0 | 0 | 0.56 | 0.21 | 2.21 | 0.34 | 3.30 | 2.09 | 0.39 | 1.76 |
| 3.55 | 0 | 0 | 0.47 | 0.46 | 1.96 | 0.32 | 2.80 | 2.30 | 0.42 | 1.31 |
| 3.65 | 0 | 0.01 | 0.37 | 0.64 | 1.48 | 0.38 | 2.63 | 2.14 | 0.55 | 0.77 |
| 3.75 | 0 | 0.03 | 0.32 | 0.94 | 0.69 | 0.50 | 2.25 | 1.90 | 0.59 | 0.39 |
| 3.85 | 0 | 0.10 | 0.40 | 1.05 | 0.33 | 0.66 | 2.06 | 1.62 | 0.72 | 0.36 |
| 3.95 | 0 | 0.17 | 0.45 | 1.20 | 0.10 | 0.82 | 1.73 | 1.44 | 0.83 | 0.23 |
| 4.05 | 0 | 0.27 | 0.41 | 1.41 | 0.04 | 1.05 | 1.37 | 1.31 | 0.83 | 0.15 |
| 4.15 | 0 | 0.48 | 0.46 | 1.28 | 0 | 1.17 | 0.84 | 1.24 | 0.91 | 0.23 |
| 4.25 | 0 | 0.57 | 0.58 | 1.12 | 0 | 1.30 | 0.75 | 1.17 | 0.98 | 0.39 |
| 4.35 | 0 | 0.65 | 0.74 | 1.22 | 0 | 1.47 | 0.47 | 1.09 | 1.00 | 0.51 |
| 4.45 | 0 | 0.94 | 0.85 | 1.01 | 0 | 1.43 | 0.38 | 0.98 | 1.02 | 0.83 |
| 4.55 | 0 | 1.00 | 0.99 | 1.34 | 0 | 1.28 | 0.30 | 0.87 | 1.06 | 1.28 |
| 4.65 | 0 | 1.11 | 1.06 | 1.38 | 0 | 1.17 | 0.25 | 0.82 | 1.04 | 1.56 |
| 4.75 | 0 | 1.14 | 1.12 | 1.86 | 0 | 1.11 | 0.23 | 0.73 | 1.10 | 1.59 |
| 4.85 | 0 | 1.02 | 0.95 | 2.51 | 0.02 | 1.08 | 0.30 | 0.71 | 1.07 | 1.73 |
| 4.95 | 0 | 0.75 | 0.98 | 2.58 | 0.03 | 1.17 | 0.41 | 0.67 | 1.06 | 1.30 |
| 5.05 | 0 | 0.44 | 0.96 | 2.63 | 0.11 | 1.20 | 0.58 | 0.65 | 1.06 | 0.96 |
| 5.15 | 0 | 0.28 | 1.01 | 2.25 | 0.21 | 1.28 | 0.66 | 0.66 | 1.05 | 0.72 |
| 5.25 | 0 | 0.21 | 1.12 | 1.94 | 0.45 | 1.34 | 0.90 | 0.67 | 1.12 | 0.45 |
| 5.35 | 0 | 0.17 | 1.09 | 1.34 | 0.69 | 1.37 | 0.98 | 0.65 | 1.14 | 0.30 |
| 5.45 | 0 | 0.30 | 1.16 | 1.07 | 0.99 | 1.29 | 1.04 | 0.70 | 1.04 | 0.14 |
| 5.55 | 0.05 | 0.35 | 1.21 | 1.09 | 1.07 | 1.19 | 1.12 | 0.76 | 1.18 | 0.12 |
| 5.65 | 0.16 | 0.48 | 1.26 | 1.05 | 1.34 | 1.16 | 1.25 | 0.80 | 1.09 | 0.05 |
| 5.75 | 0.13 | 0.55 | 1.24 | 1.04 | 1.25 | 1.08 | 1.15 | 0.90 | 1.09 | 0.09 |
| 5.85 | 0.12 | 0.68 | 1.18 | 0.96 | 1.25 | 1.00 | 1.05 | 0.93 | 1.10 | 0.09 |
| 5.95 | 0.36 | 0.75 | 1.19 | 1.13 | 1.28 | 0.94 | 1.20 | 0.98 | 1.11 | 0.08 |

At 1350 K:

| r (Å) | O–O | O–Si | O–S | O–Mn | Si–Si | Si–S | Si–Mn | S–S | S–Mn | Mn–Mn |
| --- | --- | --- | --- | --- | --- | --- | --- | --- | --- | --- |
| 1.45 | 0 | 0.71 | 0 | 0 | 0 | 0 | 0 | 0 | 0 | 0 |
| 1.55 | 0 | 23.55 | 0 | 0 | 0 | 0 | 0 | 0 | 0 | 0 |
| 1.65 | 0 | 36.64 | 0 | 0 | 0 | 0 | 0 | 0 | 0 | 0 |
| 1.75 | 0 | 9.59 | 0 | 0 | 0 | 0 | 0 | 0 | 0 | 0 |
| 1.85 | 0 | 0.78 | 0 | 0 | 0 | 0.03 | 0 | 0.05 | 0 | 0 |
| 1.95 | 0 | 0.06 | 0 | 0 | 0 | 1.33 | 0 | 0.54 | 0 | 0 |
| 2.05 | 0 | 0 | 0 | 0 | 0 | 6.61 | 0 | 1.37 | 0.02 | 0 |
| 2.15 | 0 | 0 | 0 | 0 | 0 | 8.36 | 0 | 0.83 | 0.45 | 0 |
| 2.25 | 0 | 0 | 0 | 0 | 0 | 4.60 | 0 | 0.33 | 1.85 | 0 |
| 2.35 | 0 | 0 | 0 | 0 | 0 | 1.51 | 0 | 0.07 | 4.22 | 0 |
| 2.45 | 0 | 0 | 0.02 | 0 | 0 | 0.34 | 0 | 0.02 | 4.68 | 0 |
| 2.55 | 0 | 0 | 0.15 | 0 | 0 | 0.06 | 0 | 0 | 3.94 | 0 |
| 2.65 | 0 | 0 | 0.57 | 0 | 0 | 0.02 | 0.02 | 0.01 | 2.53 | 0 |
| 2.75 | 0 | 0 | 1.36 | 0.07 | 0.02 | 0.05 | 0.14 | 0.02 | 1.46 | 0.17 |
| 2.85 | 0 | 0 | 2.73 | 0.07 | 0.05 | 0.08 | 0.37 | 0.07 | 1.01 | 0.35 |
| 2.95 | 0 | 0 | 3.89 | 0.10 | 0.38 | 0.16 | 0.77 | 0.17 | 0.72 | 0.51 |
| 3.05 | 0 | 0 | 4.49 | 0.06 | 1.54 | 0.22 | 1.43 | 0.40 | 0.50 | 1.11 |
| 3.15 | 0 | 0 | 3.92 | 0.14 | 2.52 | 0.34 | 2.15 | 0.78 | 0.42 | 1.19 |
| 3.25 | 0 | 0 | 2.37 | 0.15 | 2.85 | 0.38 | 2.50 | 1.21 | 0.42 | 1.41 |
| 3.35 | 0 | 0 | 1.44 | 0.22 | 2.30 | 0.39 | 2.62 | 1.68 | 0.38 | 1.49 |
| 3.45 | 0 | 0.01 | 0.67 | 0.45 | 2.30 | 0.34 | 3.03 | 2.05 | 0.40 | 1.47 |
| 3.55 | 0 | 0.02 | 0.49 | 0.48 | 1.85 | 0.39 | 2.72 | 2.18 | 0.49 | 1.19 |
| 3.65 | 0 | 0.06 | 0.38 | 0.68 | 1.48 | 0.44 | 2.68 | 2.10 | 0.55 | 0.95 |
| 3.75 | 0 | 0.07 | 0.41 | 0.73 | 0.72 | 0.54 | 2.46 | 1.83 | 0.65 | 0.53 |
| 3.85 | 0 | 0.10 | 0.33 | 1.08 | 0.43 | 0.66 | 2.03 | 1.64 | 0.69 | 0.57 |
| 3.95 | 0 | 0.18 | 0.41 | 0.90 | 0.17 | 0.83 | 1.58 | 1.43 | 0.79 | 0.54 |
| 4.05 | 0 | 0.27 | 0.46 | 1.20 | 0.06 | 1.02 | 1.30 | 1.34 | 0.85 | 0.27 |
| 4.15 | 0 | 0.45 | 0.54 | 1.31 | 0.01 | 1.14 | 0.95 | 1.16 | 0.88 | 0.43 |
| 4.25 | 0 | 0.58 | 0.57 | 1.16 | 0 | 1.28 | 0.66 | 1.18 | 0.94 | 0.45 |
| 4.35 | 0 | 0.80 | 0.72 | 1.30 | 0 | 1.37 | 0.53 | 1.06 | 0.95 | 0.60 |
| 4.45 | 0 | 0.82 | 0.87 | 1.25 | 0 | 1.36 | 0.44 | 0.99 | 0.97 | 0.92 |
| 4.55 | 0 | 0.94 | 0.97 | 1.46 | 0 | 1.26 | 0.38 | 0.91 | 0.97 | 1.25 |
| 4.65 | 0 | 1.01 | 1.00 | 1.53 | 0 | 1.16 | 0.31 | 0.82 | 1.07 | 1.40 |
| 4.75 | 0 | 1.14 | 1.03 | 1.79 | 0.01 | 1.15 | 0.33 | 0.78 | 1.01 | 1.39 |
| 4.85 | 0 | 1.03 | 0.96 | 2.32 | 0.02 | 1.11 | 0.44 | 0.73 | 1.05 | 1.57 |
| 4.95 | 0 | 0.88 | 0.94 | 2.28 | 0.05 | 1.17 | 0.50 | 0.73 | 1.09 | 1.24 |
| 5.05 | 0 | 0.46 | 1.10 | 2.22 | 0.14 | 1.22 | 0.59 | 0.69 | 1.07 | 1.14 |
| 5.15 | 0 | 0.23 | 1.07 | 2.09 | 0.24 | 1.32 | 0.68 | 0.66 | 1.12 | 0.74 |
| 5.25 | 0 | 0.16 | 1.06 | 1.87 | 0.36 | 1.33 | 0.88 | 0.68 | 1.08 | 0.45 |
| 5.35 | 0 | 0.17 | 1.12 | 1.40 | 0.64 | 1.27 | 0.85 | 0.72 | 1.12 | 0.36 |
| 5.45 | 0.07 | 0.20 | 1.14 | 1.27 | 0.91 | 1.29 | 0.97 | 0.70 | 1.13 | 0.26 |
| 5.55 | 0.05 | 0.33 | 1.24 | 1.21 | 1.11 | 1.20 | 1.01 | 0.73 | 1.14 | 0.17 |
| 5.65 | 0.11 | 0.50 | 1.21 | 1.14 | 1.17 | 1.16 | 1.09 | 0.80 | 1.13 | 0.13 |
| 5.75 | 0.28 | 0.59 | 1.15 | 1.18 | 1.29 | 1.05 | 1.04 | 0.88 | 1.11 | 0.11 |
| 5.85 | 0.10 | 0.69 | 1.21 | 1.02 | 1.24 | 1.02 | 1.10 | 0.93 | 1.10 | 0.08 |
| 5.95 | 0.38 | 0.67 | 1.19 | 1.10 | 1.34 | 0.97 | 1.19 | 0.98 | 1.06 | 0.15 |

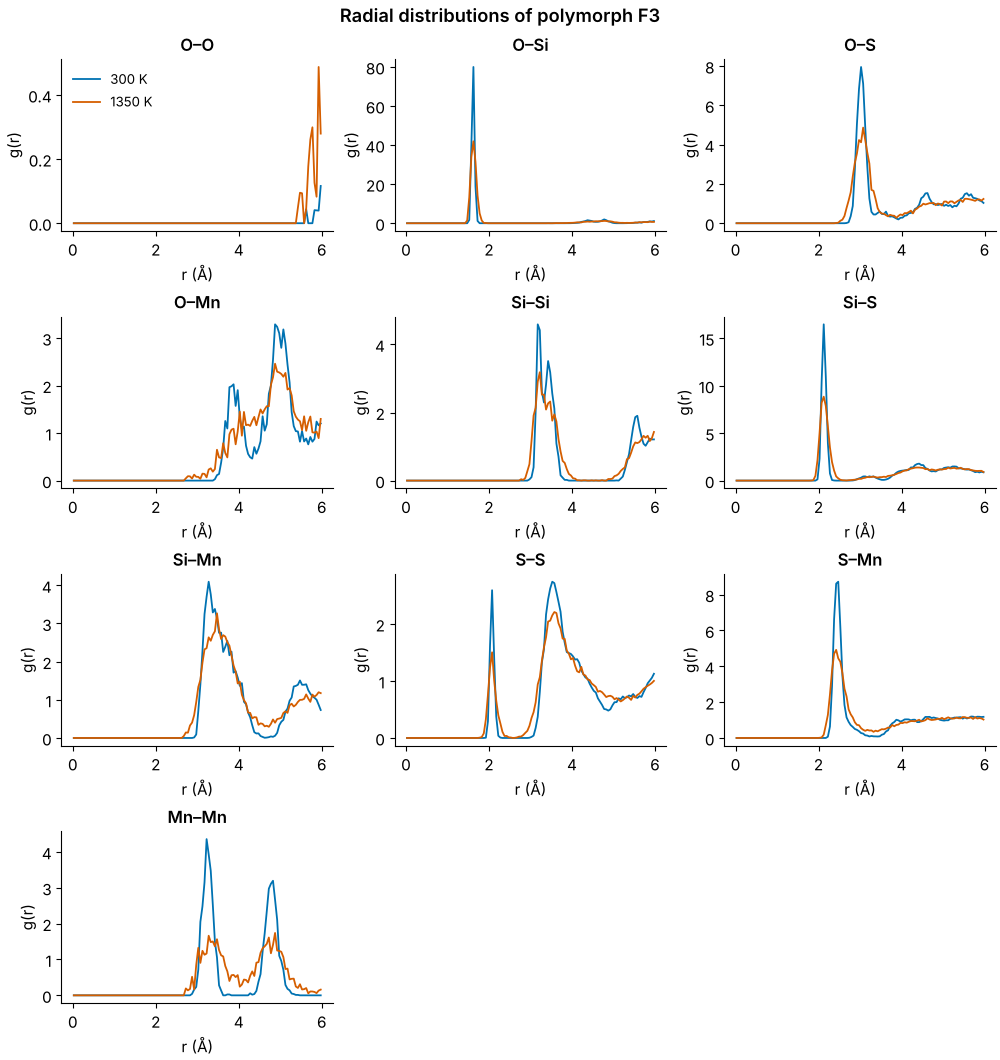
The radial distribution of each pair of elements in polymorph F3, at 300 and 1350 K.

The number of neighbours is the integral of 4πr²ρ g(r) out to the minimum after the first peak, on the finer steps. A peak under 0.8 doesn't count, and a pair is left out unless g(r), smoothed, then falls to under 1 and under 0.6 of the peak within the range gathered.

| T (K) | Pair | Peak (Å) | Height | Minimum (Å) | Of the second round the first | Of the first round the second |
| --- | --- | --- | --- | --- | --- | --- |
| 300 | O–Si | 1.62 | 80.0 | 1.90 | 2.00 | 0.67 |
| 550 | O–Si | 1.62 | 61.6 | 1.95 | 2.00 | 0.67 |
| 825 | O–Si | 1.62 | 53.4 | 2.05 | 2.00 | 0.67 |
| 1100 | O–Si | 1.62 | 45.8 | 2.05 | 2.00 | 0.67 |
| 1350 | O–Si | 1.62 | 41.9 | 2.10 | 2.00 | 0.67 |
| 300 | O–S | 3.03 | 8.0 | 3.95 | 7.18 | 0.80 |
| 550 | O–S | 3.03 | 6.9 | 3.55 | 6.43 | 0.71 |
| 825 | O–S | 3.03 | 5.8 | 3.55 | 6.44 | 0.72 |
| 1100 | O–S | 3.03 | 5.4 | 3.75 | 6.84 | 0.76 |
| 1350 | O–S | 3.08 | 4.9 | 3.90 | 7.04 | 0.78 |
| 300 | O–Mn | 3.88 | 2.0 | 4.35 | 1.05 | 0.52 |
| 550 | O–Mn | 3.98 | 1.6 | 4.40 | 1.12 | 0.56 |
| 300 | Si–Si | 3.18 | 4.6 | 4.05 | 2.00 | 2.00 |
| 550 | Si–Si | 3.18 | 4.3 | 4.15 | 2.00 | 2.00 |
| 825 | Si–Si | 3.18 | 3.5 | 4.15 | 2.00 | 2.00 |
| 1100 | Si–Si | 3.18 | 3.5 | 4.25 | 2.00 | 2.00 |
| 1350 | Si–Si | 3.23 | 3.2 | 4.45 | 2.00 | 2.00 |
| 300 | Si–S | 2.12 | 16.5 | 2.55 | 3.33 | 1.11 |
| 550 | Si–S | 2.12 | 13.6 | 2.60 | 3.33 | 1.11 |
| 825 | Si–S | 2.12 | 11.5 | 2.65 | 3.33 | 1.11 |
| 1100 | Si–S | 2.12 | 9.8 | 2.65 | 3.34 | 1.11 |
| 1350 | Si–S | 2.12 | 8.8 | 2.70 | 3.34 | 1.11 |
| 300 | Si–Mn | 3.28 | 4.1 | 4.70 | 2.67 | 4.00 |
| 550 | Si–Mn | 3.28 | 3.5 | 4.75 | 2.68 | 4.01 |
| 825 | Si–Mn | 3.38 | 3.2 | 4.65 | 2.66 | 3.98 |
| 1100 | Si–Mn | 3.43 | 3.5 | 4.75 | 2.68 | 4.02 |
| 1350 | Si–Mn | 3.48 | 3.3 | 4.70 | 2.66 | 4.00 |
| 300 | S–S | 2.08 | 2.6 | 2.45 | 0.44 | 0.44 |
| 550 | S–S | 2.08 | 1.9 | 2.45 | 0.44 | 0.44 |
| 825 | S–S | 2.08 | 1.8 | 2.60 | 0.44 | 0.44 |
| 1100 | S–S | 2.08 | 1.5 | 2.65 | 0.44 | 0.44 |
| 1350 | S–S | 2.08 | 1.5 | 2.60 | 0.44 | 0.44 |
| 300 | S–Mn | 2.48 | 8.7 | 3.40 | 1.03 | 4.63 |
| 550 | S–Mn | 2.43 | 7.5 | 3.30 | 1.02 | 4.58 |
| 825 | S–Mn | 2.48 | 5.9 | 3.30 | 1.02 | 4.60 |
| 1100 | S–Mn | 2.48 | 5.3 | 3.35 | 1.03 | 4.61 |
| 1350 | S–Mn | 2.43 | 4.9 | 3.35 | 1.03 | 4.64 |
| 300 | Mn–Mn | 3.23 | 4.4 | 3.95 | 1.00 | 1.00 |
| 550 | Mn–Mn | 3.28 | 3.2 | 4.00 | 1.00 | 1.00 |
| 825 | Mn–Mn | 3.28 | 2.7 | 4.05 | 0.99 | 0.99 |
| 1100 | Mn–Mn | 3.38 | 2.1 | 4.10 | 1.00 | 1.00 |
| 1350 | Mn–Mn | 3.28 | 1.7 | 4.10 | 0.96 | 0.96 |

### Vibrational spectra

Each element's spectrum is the power of the Fourier transform of its velocities, in overlapping windows of 4 ps, with the frequencies corrected for the time step. For comparison the 720 harmonic modes of the same box were found at 0 K by finite displacements, up to 33.9 THz, and none is imaginary beyond 0.3i THz. The difference between the two is from expansion and anharmonic motion.

The spectrum of O in 1/THz, smoothed by a Gaussian of σ = 0.45 THz, up to 38.6 THz and without the empty rows:

| THz | Harmonic | 300 K | 550 K | 825 K | 1100 K | 1350 K |
| --- | --- | --- | --- | --- | --- | --- |
| 0.38 | 0.014 | 0.013 | 0.013 | 0.012 | 0.014 | 0.012 |
| 1.12 | 0.038 | 0.035 | 0.037 | 0.035 | 0.038 | 0.035 |
| 1.88 | 0.042 | 0.039 | 0.042 | 0.038 | 0.040 | 0.037 |
| 2.62 | 0.033 | 0.030 | 0.036 | 0.033 | 0.032 | 0.034 |
| 3.38 | 0.037 | 0.032 | 0.040 | 0.038 | 0.036 | 0.038 |
| 4.12 | 0.039 | 0.033 | 0.040 | 0.038 | 0.038 | 0.038 |
| 4.88 | 0.032 | 0.033 | 0.036 | 0.037 | 0.038 | 0.039 |
| 5.62 | 0.039 | 0.042 | 0.038 | 0.042 | 0.043 | 0.043 |
| 6.38 | 0.057 | 0.060 | 0.052 | 0.055 | 0.055 | 0.050 |
| 7.12 | 0.100 | 0.088 | 0.075 | 0.069 | 0.067 | 0.059 |
| 7.88 | 0.095 | 0.080 | 0.070 | 0.069 | 0.074 | 0.072 |
| 8.62 | 0.089 | 0.105 | 0.103 | 0.109 | 0.119 | 0.119 |
| 9.38 | 0.154 | 0.169 | 0.150 | 0.152 | 0.152 | 0.148 |
| 10.12 | 0.095 | 0.094 | 0.088 | 0.088 | 0.093 | 0.091 |
| 10.88 | 0.034 | 0.041 | 0.041 | 0.044 | 0.049 | 0.049 |
| 11.62 | 0.027 | 0.027 | 0.025 | 0.027 | 0.030 | 0.029 |
| 12.38 | 0.013 | 0.016 | 0.014 | 0.016 | 0.018 | 0.019 |
| 13.12 | 0.007 | 0.008 | 0.008 | 0.009 | 0.010 | 0.011 |
| 13.88 | 0.001 | 0.003 | 0.004 | 0.005 | 0.007 | 0.007 |
| 14.62 | 0.002 | 0.003 | 0.003 | 0.004 | 0.005 | 0.007 |
| 15.38 | 0.002 | 0.003 | 0.004 | 0.005 | 0.005 | 0.006 |
| 16.12 | 0.003 | 0.004 | 0.004 | 0.005 | 0.005 | 0.006 |
| 16.88 | 0.002 | 0.003 | 0.003 | 0.005 | 0.005 | 0.006 |
| 17.62 | 0.002 | 0.003 | 0.003 | 0.004 | 0.005 | 0.005 |
| 18.38 | 0.001 | 0.002 | 0.003 | 0.004 | 0.005 | 0.005 |
| 19.12 | 0.001 | 0.003 | 0.004 | 0.005 | 0.005 | 0.005 |
| 19.88 | 0.008 | 0.008 | 0.006 | 0.006 | 0.005 | 0.005 |
| 20.62 | 0.006 | 0.005 | 0.004 | 0.005 | 0.004 | 0.005 |
| 21.38 | 0.000 | 0.002 | 0.002 | 0.003 | 0.003 | 0.003 |
| 22.12 | 0.000 | 0.001 | 0.001 | 0.002 | 0.002 | 0.002 |
| 22.88 | 0.000 | 0.000 | 0.001 | 0.001 | 0.002 | 0.002 |
| 23.62 | 0.000 | 0.000 | 0.001 | 0.001 | 0.001 | 0.002 |
| 24.38 | 0.000 | 0.000 | 0.001 | 0.001 | 0.002 | 0.002 |
| 25.12 | 0.000 | 0.000 | 0.001 | 0.001 | 0.002 | 0.003 |
| 25.88 | 0.000 | 0.000 | 0.001 | 0.001 | 0.002 | 0.003 |
| 26.62 | 0.000 | 0.000 | 0.001 | 0.002 | 0.003 | 0.004 |
| 27.38 | 0.000 | 0.001 | 0.001 | 0.003 | 0.004 | 0.006 |
| 28.12 | 0.000 | 0.001 | 0.002 | 0.004 | 0.006 | 0.010 |
| 28.88 | 0.000 | 0.001 | 0.003 | 0.007 | 0.011 | 0.017 |
| 29.62 | 0.000 | 0.002 | 0.005 | 0.013 | 0.020 | 0.034 |
| 30.38 | 0.000 | 0.004 | 0.011 | 0.026 | 0.040 | 0.058 |
| 31.12 | 0.000 | 0.011 | 0.029 | 0.059 | 0.067 | 0.069 |
| 31.88 | 0.007 | 0.046 | 0.086 | 0.099 | 0.071 | 0.055 |
| 32.62 | 0.077 | 0.124 | 0.133 | 0.080 | 0.045 | 0.032 |
| 33.38 | 0.173 | 0.111 | 0.068 | 0.034 | 0.020 | 0.016 |
| 34.12 | 0.094 | 0.032 | 0.019 | 0.013 | 0.009 | 0.008 |
| 34.88 | 0.006 | 0.007 | 0.008 | 0.007 | 0.005 | 0.005 |
| 35.62 | 0.000 | 0.003 | 0.004 | 0.004 | 0.003 | 0.003 |
| 36.38 | 0.000 | 0.001 | 0.002 | 0.002 | 0.002 | 0.002 |
| 37.12 | 0.000 | 0.001 | 0.001 | 0.001 | 0.001 | 0.001 |
| 37.88 | 0.000 | 0.000 | 0.001 | 0.001 | 0.001 | 0.001 |
| 38.62 | 0.000 | 0.000 | 0.001 | 0.001 | 0.001 | 0.001 |

The spectrum of Si in 1/THz, smoothed by a Gaussian of σ = 0.45 THz, up to 38.6 THz and without the empty rows:

| THz | Harmonic | 300 K | 550 K | 825 K | 1100 K | 1350 K |
| --- | --- | --- | --- | --- | --- | --- |
| 0.38 | 0.012 | 0.010 | 0.011 | 0.010 | 0.012 | 0.011 |
| 1.12 | 0.030 | 0.028 | 0.032 | 0.031 | 0.031 | 0.032 |
| 1.88 | 0.033 | 0.030 | 0.035 | 0.034 | 0.034 | 0.036 |
| 2.62 | 0.032 | 0.029 | 0.036 | 0.034 | 0.035 | 0.036 |
| 3.38 | 0.037 | 0.033 | 0.041 | 0.040 | 0.040 | 0.043 |
| 4.12 | 0.048 | 0.042 | 0.049 | 0.049 | 0.047 | 0.047 |
| 4.88 | 0.051 | 0.048 | 0.050 | 0.053 | 0.050 | 0.051 |
| 5.62 | 0.050 | 0.050 | 0.049 | 0.052 | 0.053 | 0.053 |
| 6.38 | 0.046 | 0.046 | 0.044 | 0.048 | 0.050 | 0.049 |
| 7.12 | 0.047 | 0.043 | 0.043 | 0.046 | 0.047 | 0.049 |
| 7.88 | 0.042 | 0.037 | 0.038 | 0.038 | 0.039 | 0.042 |
| 8.62 | 0.026 | 0.024 | 0.025 | 0.024 | 0.023 | 0.025 |
| 9.38 | 0.016 | 0.016 | 0.015 | 0.015 | 0.016 | 0.018 |
| 10.12 | 0.008 | 0.009 | 0.010 | 0.012 | 0.013 | 0.016 |
| 10.88 | 0.006 | 0.008 | 0.009 | 0.011 | 0.014 | 0.018 |
| 11.62 | 0.009 | 0.012 | 0.013 | 0.015 | 0.019 | 0.022 |
| 12.38 | 0.015 | 0.018 | 0.017 | 0.017 | 0.024 | 0.029 |
| 13.12 | 0.012 | 0.015 | 0.016 | 0.022 | 0.034 | 0.041 |
| 13.88 | 0.011 | 0.028 | 0.037 | 0.044 | 0.056 | 0.064 |
| 14.62 | 0.047 | 0.062 | 0.073 | 0.079 | 0.093 | 0.097 |
| 15.38 | 0.090 | 0.112 | 0.123 | 0.127 | 0.132 | 0.121 |
| 16.12 | 0.155 | 0.165 | 0.156 | 0.141 | 0.132 | 0.110 |
| 16.88 | 0.168 | 0.157 | 0.123 | 0.114 | 0.095 | 0.085 |
| 17.62 | 0.105 | 0.094 | 0.082 | 0.076 | 0.061 | 0.055 |
| 18.38 | 0.063 | 0.044 | 0.039 | 0.036 | 0.036 | 0.036 |
| 19.12 | 0.016 | 0.029 | 0.033 | 0.040 | 0.038 | 0.037 |
| 19.88 | 0.076 | 0.071 | 0.060 | 0.052 | 0.037 | 0.034 |
| 20.62 | 0.048 | 0.033 | 0.027 | 0.022 | 0.018 | 0.017 |
| 21.38 | 0.002 | 0.004 | 0.005 | 0.006 | 0.007 | 0.007 |
| 22.12 | 0.000 | 0.001 | 0.002 | 0.003 | 0.003 | 0.004 |
| 22.88 | 0.000 | 0.001 | 0.001 | 0.002 | 0.002 | 0.003 |
| 23.62 | 0.000 | 0.000 | 0.001 | 0.001 | 0.002 | 0.002 |
| 24.38 | 0.000 | 0.000 | 0.001 | 0.001 | 0.002 | 0.002 |
| 25.12 | 0.000 | 0.000 | 0.001 | 0.001 | 0.001 | 0.002 |
| 25.88 | 0.000 | 0.000 | 0.001 | 0.001 | 0.002 | 0.002 |
| 26.62 | 0.000 | 0.000 | 0.001 | 0.001 | 0.002 | 0.002 |
| 27.38 | 0.000 | 0.000 | 0.001 | 0.001 | 0.002 | 0.002 |
| 28.12 | 0.000 | 0.000 | 0.001 | 0.001 | 0.002 | 0.002 |
| 28.88 | 0.000 | 0.000 | 0.001 | 0.001 | 0.002 | 0.003 |
| 29.62 | 0.000 | 0.000 | 0.001 | 0.002 | 0.003 | 0.004 |
| 30.38 | 0.000 | 0.001 | 0.001 | 0.003 | 0.004 | 0.006 |
| 31.12 | 0.000 | 0.001 | 0.003 | 0.005 | 0.006 | 0.006 |
| 31.88 | 0.001 | 0.004 | 0.007 | 0.008 | 0.006 | 0.005 |
| 32.62 | 0.006 | 0.010 | 0.011 | 0.007 | 0.004 | 0.003 |
| 33.38 | 0.014 | 0.009 | 0.006 | 0.003 | 0.002 | 0.002 |
| 34.12 | 0.008 | 0.003 | 0.002 | 0.001 | 0.001 | 0.001 |
| 34.88 | 0.000 | 0.001 | 0.001 | 0.001 | 0.001 | 0.001 |

The spectrum of S in 1/THz, smoothed by a Gaussian of σ = 0.45 THz, up to 38.6 THz and without the empty rows:

| THz | Harmonic | 300 K | 550 K | 825 K | 1100 K | 1350 K |
| --- | --- | --- | --- | --- | --- | --- |
| 0.38 | 0.019 | 0.019 | 0.019 | 0.019 | 0.021 | 0.022 |
| 1.12 | 0.063 | 0.062 | 0.066 | 0.066 | 0.067 | 0.070 |
| 1.88 | 0.091 | 0.086 | 0.092 | 0.089 | 0.086 | 0.089 |
| 2.62 | 0.090 | 0.083 | 0.099 | 0.093 | 0.089 | 0.094 |
| 3.38 | 0.085 | 0.080 | 0.096 | 0.095 | 0.090 | 0.096 |
| 4.12 | 0.083 | 0.074 | 0.084 | 0.087 | 0.083 | 0.088 |
| 4.88 | 0.072 | 0.069 | 0.072 | 0.078 | 0.077 | 0.082 |
| 5.62 | 0.071 | 0.076 | 0.074 | 0.078 | 0.082 | 0.084 |
| 6.38 | 0.075 | 0.081 | 0.075 | 0.079 | 0.081 | 0.080 |
| 7.12 | 0.073 | 0.074 | 0.070 | 0.075 | 0.073 | 0.073 |
| 7.88 | 0.065 | 0.062 | 0.061 | 0.064 | 0.062 | 0.063 |
| 8.62 | 0.054 | 0.057 | 0.056 | 0.056 | 0.053 | 0.052 |
| 9.38 | 0.060 | 0.058 | 0.049 | 0.049 | 0.046 | 0.047 |
| 10.12 | 0.039 | 0.040 | 0.038 | 0.040 | 0.042 | 0.042 |
| 10.88 | 0.039 | 0.044 | 0.042 | 0.042 | 0.047 | 0.045 |
| 11.62 | 0.049 | 0.052 | 0.047 | 0.047 | 0.048 | 0.045 |
| 12.38 | 0.046 | 0.047 | 0.039 | 0.038 | 0.041 | 0.041 |
| 13.12 | 0.029 | 0.033 | 0.030 | 0.035 | 0.045 | 0.042 |
| 13.88 | 0.039 | 0.050 | 0.053 | 0.052 | 0.055 | 0.046 |
| 14.62 | 0.059 | 0.055 | 0.053 | 0.044 | 0.042 | 0.037 |
| 15.38 | 0.033 | 0.034 | 0.034 | 0.032 | 0.032 | 0.028 |
| 16.12 | 0.033 | 0.035 | 0.032 | 0.028 | 0.026 | 0.021 |
| 16.88 | 0.031 | 0.030 | 0.023 | 0.021 | 0.017 | 0.015 |
| 17.62 | 0.018 | 0.016 | 0.013 | 0.012 | 0.010 | 0.009 |
| 18.38 | 0.010 | 0.007 | 0.005 | 0.005 | 0.004 | 0.004 |
| 19.12 | 0.001 | 0.002 | 0.002 | 0.002 | 0.002 | 0.003 |
| 19.88 | 0.002 | 0.002 | 0.002 | 0.002 | 0.002 | 0.002 |
| 20.62 | 0.001 | 0.001 | 0.001 | 0.001 | 0.001 | 0.001 |
| 21.38 | 0.000 | 0.000 | 0.000 | 0.001 | 0.001 | 0.001 |
| 22.12 | 0.000 | 0.000 | 0.000 | 0.000 | 0.001 | 0.001 |
| 22.88 | 0.000 | 0.000 | 0.000 | 0.000 | 0.000 | 0.001 |
| 23.62 | 0.000 | 0.000 | 0.000 | 0.000 | 0.000 | 0.001 |
| 24.38 | 0.000 | 0.000 | 0.000 | 0.000 | 0.000 | 0.001 |
| 25.12 | 0.000 | 0.000 | 0.000 | 0.000 | 0.000 | 0.001 |
| 25.88 | 0.000 | 0.000 | 0.000 | 0.000 | 0.001 | 0.001 |
| 26.62 | 0.000 | 0.000 | 0.000 | 0.000 | 0.001 | 0.001 |
| 27.38 | 0.000 | 0.000 | 0.000 | 0.000 | 0.001 | 0.001 |
| 28.12 | 0.000 | 0.000 | 0.000 | 0.000 | 0.001 | 0.000 |

The spectrum of Mn in 1/THz, smoothed by a Gaussian of σ = 0.45 THz, up to 38.6 THz and without the empty rows:

| THz | Harmonic | 300 K | 550 K | 825 K | 1100 K | 1350 K |
| --- | --- | --- | --- | --- | --- | --- |
| 0.38 | 0.023 | 0.024 | 0.025 | 0.029 | 0.036 | 0.047 |
| 1.12 | 0.092 | 0.104 | 0.110 | 0.122 | 0.138 | 0.161 |
| 1.88 | 0.182 | 0.187 | 0.200 | 0.204 | 0.209 | 0.211 |
| 2.62 | 0.185 | 0.176 | 0.194 | 0.186 | 0.183 | 0.182 |
| 3.38 | 0.139 | 0.137 | 0.153 | 0.145 | 0.143 | 0.146 |
| 4.12 | 0.125 | 0.120 | 0.124 | 0.123 | 0.118 | 0.114 |
| 4.88 | 0.107 | 0.103 | 0.094 | 0.100 | 0.092 | 0.084 |
| 5.62 | 0.085 | 0.088 | 0.076 | 0.079 | 0.075 | 0.069 |
| 6.38 | 0.071 | 0.077 | 0.070 | 0.070 | 0.068 | 0.062 |
| 7.12 | 0.071 | 0.071 | 0.067 | 0.066 | 0.062 | 0.056 |
| 7.88 | 0.071 | 0.062 | 0.060 | 0.055 | 0.053 | 0.049 |
| 8.62 | 0.051 | 0.051 | 0.049 | 0.045 | 0.042 | 0.040 |
| 9.38 | 0.051 | 0.050 | 0.038 | 0.035 | 0.032 | 0.031 |
| 10.12 | 0.035 | 0.032 | 0.026 | 0.024 | 0.025 | 0.023 |
| 10.88 | 0.019 | 0.019 | 0.017 | 0.015 | 0.016 | 0.014 |
| 11.62 | 0.010 | 0.011 | 0.010 | 0.009 | 0.010 | 0.010 |
| 12.38 | 0.006 | 0.006 | 0.006 | 0.006 | 0.007 | 0.007 |
| 13.12 | 0.001 | 0.003 | 0.003 | 0.004 | 0.005 | 0.005 |
| 13.88 | 0.000 | 0.002 | 0.002 | 0.003 | 0.003 | 0.004 |
| 14.62 | 0.000 | 0.001 | 0.002 | 0.002 | 0.003 | 0.003 |
| 15.38 | 0.000 | 0.001 | 0.002 | 0.002 | 0.003 | 0.003 |
| 16.12 | 0.001 | 0.002 | 0.002 | 0.002 | 0.002 | 0.002 |
| 16.88 | 0.001 | 0.002 | 0.001 | 0.002 | 0.002 | 0.002 |
| 17.62 | 0.001 | 0.001 | 0.001 | 0.001 | 0.001 | 0.001 |
| 18.38 | 0.000 | 0.000 | 0.000 | 0.001 | 0.001 | 0.001 |
| 19.12 | 0.000 | 0.000 | 0.000 | 0.000 | 0.000 | 0.001 |

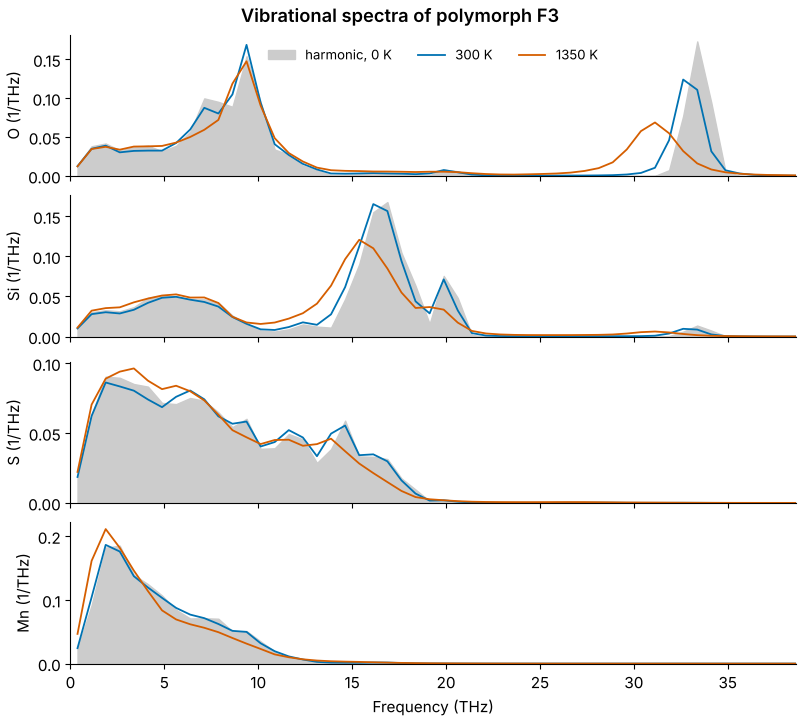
Each element's vibrational spectrum in polymorph F3, from its velocities at 300 and 1350 K, over the harmonic spectrum of the same box at 0 K (grey). Each curve has an area of 1.

Each element's mean frequency is the first moment of its spectrum before smoothing, from 0.2 THz to a quarter above the highest harmonic mode. Broad tails count in it, so it can rise while the peaks fall. The table has it in THz, with the error from the scatter between parts of the run, and its change from the harmonic one.

| Element | Harmonic | 300 K | 550 K | 825 K | 1100 K | 1350 K |
| --- | --- | --- | --- | --- | --- | --- |
| O | 14.47 | 14.34 ± 0.46 (−0.9%) | 14.70 ± 0.24 (+1.6%) | 14.41 ± 0.32 (−0.4%) | 13.61 ± 0.18 (−6.0%) | 13.87 ± 0.62 (−4.2%) |
| Si | 13.01 | 13.17 ± 0.15 (+1.3%) | 12.83 ± 0.07 (−1.3%) | 12.70 ± 0.13 (−2.3%) | 12.45 ± 0.10 (−4.2%) | 12.28 ± 0.13 (−5.6%) |
| S | 7.71 | 7.89 ± 0.05 (+2.3%) | 7.55 ± 0.05 (−2.1%) | 7.50 ± 0.07 (−2.8%) | 7.56 ± 0.06 (−1.9%) | 7.32 ± 0.04 (−5.1%) |
| Mn | 4.64 | 4.67 ± 0.02 (+0.6%) | 4.46 ± 0.03 (−3.9%) | 4.41 ± 0.04 (−4.9%) | 4.35 ± 0.03 (−6.2%) | 4.19 ± 0.03 (−9.7%) |

In the heating the potential warned, for 17% of the configurations, that its answers are less reliable.

In the runs beside the melt the potential warned, for 68% of the configurations, that its answers are less reliable.

In the runs at fixed temperatures the potential warned, for 3% of the configurations, that its answers are less reliable.

## Ion migration in Mn2Si3S9O, polymorph F3

Barriers to a vacancy's hops by the climbing-image nudged elastic band, in a learned interatomic potential that is given the cell's charge. It asks whether any ion moves easily enough to conduct. Only single vacancies are followed. Interstitials, the cost of making a vacancy, its trapping by dopants, grain boundaries and electronic conduction are left out, and the nuclei are classical. No run with vacancies was made. No barrier was checked in DFT.

Polymorph F3 has several orderings. Only F3-1 was run, and it stands for orderings that have 100% of the weight at 300 K. No run is long enough for the orderings to come to equilibrium, so each keeps the one that it began with unless atoms are seen to move.

### The cell

The hops below are between the numbered atoms of the cell as the potential relaxed it.

Relaxed again in the learned potential, the cell has 60 atoms, with a = 9.625, b = 11.697 and c = 13.273 Å, α = 76.2°, β = 72.0° and γ = 81.7°. Its volume is 22.937 Å³ per atom, 0.1% more than in r²SCAN+rVV10. This is the smallest cell with its shortest edges, and all directions below refer to it.

(This table is printed above, under “Molecular dynamics of Mn2Si3S9O, polymorph F3”.)

For O, 2 distinct hops of 6.33 to 6.46 Å were tried. No band converged in three tries of up to 400 steps, so there is no barrier to give.

With no vacancies put in, no diffusion of O through the framework was resolved in 40 ps at up to 1350 K.

### Hops of an S vacancy

Taking out one S ion leaves a cell of charge +2, by the nominal charges, and that was given to the potential. The box was 2×1×1 cells, with 120 sites and a width of 11.3 Å. All energies are differences at one charge. In P1 the cell's 36 S sites are of 36 kinds, with 508 distinct hops of up to 6.5 Å. The shortest, and any others needed to join the sites, were calculated, 50 in all. A longer hop, or a way through another element's sites, can be easier, so the barriers below are upper bounds in that respect.

For each hop both ends were relaxed, and a band of seven images between them was relaxed with its highest image climbing to the saddle, until no nudged force was over 0.03 eV/Å. Each band follows, with the moving ion's fractional coordinates. Energies are measured from the lowest point of all the bands, which is the vacancy's lowest form and can lie between two sites. A band can settle on a ridge or fail to converge, so those that failed, and those within 0.25 eV of the highest crossing, were tried twice more from other starts. The lowest is kept.

In hop 6 the ends merged: once they were relaxed, no atom differed by 0.5 Å between them. There is then no real hop, since the two sites share one split vacancy, and such a pair counts as joined.

Hop 2 takes the ion from the site of atom 46 in cell [0 0 0] to that of atom 30. At the highest image its neighbours are S at 1.99, Mn at 2.86, Si at 3.04, Si at 3.29, O at 3.37, S at 3.39 Å. The tries that converged had saddles at 0.938, 0.940 and 0.942 eV.

| Path (Å) | x | y | z | Energy (eV) |
| --- | --- | --- | --- | --- |
| 0.00 | 0.655 | 0.323 | 0.414 | 0.225 |
| 0.50 | 0.671 | 0.320 | 0.412 | 0.241 |
| 0.99 | 0.686 | 0.321 | 0.412 | 0.311 |
| 1.48 | 0.702 | 0.325 | 0.419 | 0.561 |
| 1.96 | 0.710 | 0.325 | 0.423 | 0.938 |
| 2.59 | 0.730 | 0.322 | 0.431 | 0.468 |
| 3.22 | 0.765 | 0.328 | 0.423 | 0.291 |
| 3.86 | 0.764 | 0.323 | 0.423 | 0.281 |
| 4.51 | 0.794 | 0.332 | 0.417 | 0.284 |

Hop 4 takes the ion from the site of atom 21 in cell [0 0 0] to that of atom 19. At the highest image its neighbours are S at 1.99, Si at 2.94, Mn at 3.18, O at 3.30, Si at 3.34, S at 3.41 Å.

| Path (Å) | x | y | z | Energy (eV) |
| --- | --- | --- | --- | --- |
| 0.00 | 0.279 | 0.800 | 0.415 | 0.379 |
| 0.56 | 0.274 | 0.798 | 0.416 | 0.397 |
| 1.12 | 0.273 | 0.804 | 0.418 | 0.419 |
| 1.67 | 0.262 | 0.806 | 0.412 | 0.917 |
| 2.56 | 0.229 | 0.802 | 0.401 | 0.383 |
| 3.45 | 0.262 | 0.829 | 0.389 | 0.434 |
| 4.33 | 0.320 | 0.874 | 0.377 | 0.579 |
| 5.19 | 0.344 | 0.939 | 0.361 | 0.538 |
| 6.05 | 0.335 | 1.001 | 0.355 | 0.477 |

Hop 5 takes the ion from the site of atom 49 in cell [0 0 0] to that of atom 46. At the highest image its neighbours are S at 2.12, Si at 2.19, Mn at 2.75, O at 3.24, S at 3.32, Si at 3.41 Å.

| Path (Å) | x | y | z | Energy (eV) |
| --- | --- | --- | --- | --- |
| 0.00 | 0.637 | 0.477 | 0.400 | 0.282 |
| 0.45 | 0.632 | 0.477 | 0.402 | 0.270 |
| 0.88 | 0.625 | 0.461 | 0.404 | 0.290 |
| 1.31 | 0.620 | 0.441 | 0.402 | 0.331 |
| 1.73 | 0.619 | 0.421 | 0.397 | 0.384 |
| 2.17 | 0.618 | 0.414 | 0.395 | 0.548 |
| 2.47 | 0.617 | 0.400 | 0.392 | 0.392 |
| 2.78 | 0.617 | 0.396 | 0.392 | 0.380 |
| 3.08 | 0.618 | 0.394 | 0.391 | 0.390 |

Hop 6 was to take the ion from the site of atom 22 in cell [0 1 0] to that of atom 19. At the highest image its neighbours are S at 2.12, Si at 2.16, O at 3.15, Si at 3.46, S at 3.49, S at 3.51 Å. The tries that converged had saddles at 0.425, 0.427 and 0.480 eV.

| Path (Å) | x | y | z | Energy (eV) |
| --- | --- | --- | --- | --- |
| 0.00 | 0.198 | 0.978 | 0.377 | 0.378 |
| 0.33 | 0.197 | 0.976 | 0.379 | 0.387 |
| 0.66 | 0.190 | 0.974 | 0.382 | 0.409 |
| 1.00 | 0.182 | 0.970 | 0.385 | 0.425 |
| 1.20 | 0.185 | 0.965 | 0.388 | 0.303 |
| 1.40 | 0.182 | 0.964 | 0.388 | 0.245 |
| 1.60 | 0.180 | 0.963 | 0.387 | 0.230 |
| 1.79 | 0.177 | 0.963 | 0.387 | 0.228 |
| 1.98 | 0.182 | 0.964 | 0.386 | 0.233 |

Hop 9 takes the ion from the site of atom 30 in cell [−1 0 0] to that of atom 29. At the highest image its neighbours are S at 2.08, Si at 2.14, O at 3.08, S at 3.34, S at 3.55, S at 3.64 Å. The tries that converged had saddles at 1.795, 1.797 and 1.797 eV.

| Path (Å) | x | y | z | Energy (eV) |
| --- | --- | --- | --- | --- |
| 0.00 | -0.148 | 0.301 | 0.428 | 1.795 |
| 1.51 | -0.119 | 0.300 | 0.431 | 0.925 |
| 3.03 | -0.043 | 0.296 | 0.469 | 0.871 |
| 4.54 | -0.019 | 0.238 | 0.539 | 0.483 |
| 6.06 | -0.013 | 0.228 | 0.553 | 0.510 |
| 7.58 | -0.015 | 0.229 | 0.536 | 0.690 |
| 9.10 | -0.012 | 0.217 | 0.547 | 0.478 |
| 10.63 | 0.015 | 0.209 | 0.585 | 0.280 |
| 12.16 | 0.022 | 0.205 | 0.583 | 0.224 |

Hop 12 takes the ion from the site of atom 45 in cell [0 0 0] to that of atom 42. At the highest image its neighbours are Si at 2.14, Mn at 2.38, Mn at 2.49, S at 3.32, S at 3.38, S at 3.47 Å.

| Path (Å) | x | y | z | Energy (eV) |
| --- | --- | --- | --- | --- |
| 0.00 | 0.731 | 0.532 | 0.861 | 1.515 |
| 1.24 | 0.730 | 0.535 | 0.862 | 1.446 |
| 2.48 | 0.747 | 0.516 | 0.854 | 1.002 |
| 3.73 | 0.745 | 0.513 | 0.850 | 0.159 |
| 4.98 | 0.749 | 0.505 | 0.852 | 0.065 |
| 6.21 | 0.809 | 0.437 | 0.871 | 0.590 |
| 7.45 | 0.847 | 0.345 | 0.885 | 0.564 |
| 8.68 | 0.871 | 0.320 | 0.884 | 0.490 |
| 9.89 | 0.877 | 0.306 | 0.887 | 0.358 |

Hop 14 takes the ion from the site of atom 51 in cell [0 −1 0] to that of atom 18. At the highest image its neighbours are Si at 2.14, Mn at 2.38, Mn at 2.48, S at 3.33, S at 3.37, S at 3.39 Å. The tries that converged had saddles at 1.535, 1.532 and 1.528 eV.

| Path (Å) | x | y | z | Energy (eV) |
| --- | --- | --- | --- | --- |
| 0.00 | 0.357 | -0.202 | 0.885 | 0.136 |
| 1.41 | 0.349 | -0.182 | 0.879 | 0.181 |
| 2.81 | 0.317 | -0.121 | 0.875 | 0.588 |
| 4.21 | 0.254 | -0.029 | 0.858 | 0.416 |
| 5.62 | 0.222 | 0.001 | 0.851 | 0.000 |
| 7.02 | 0.222 | 0.001 | 0.851 | 0.073 |
| 8.41 | 0.224 | -0.001 | 0.852 | 0.636 |
| 9.80 | 0.203 | 0.018 | 0.861 | 1.454 |
| 11.17 | 0.206 | 0.015 | 0.862 | 1.528 |

Hop 15 takes the ion from the site of atom 22 in cell [0 1 0] to that of atom 21. At the highest image its neighbours are S at 2.03, Si at 2.38, Mn at 3.07, S at 3.08, S at 3.43, S at 3.45 Å. The tries that converged had saddles at 0.944, 0.948 and 0.941 eV.

| Path (Å) | x | y | z | Energy (eV) |
| --- | --- | --- | --- | --- |
| 0.00 | 0.123 | 1.023 | 0.362 | 0.476 |
| 0.68 | 0.116 | 0.997 | 0.372 | 0.521 |
| 1.36 | 0.095 | 0.963 | 0.384 | 0.779 |
| 2.04 | 0.094 | 0.920 | 0.392 | 0.941 |
| 3.39 | 0.139 | 0.842 | 0.417 | 0.430 |
| 4.73 | 0.196 | 0.810 | 0.394 | 0.243 |
| 6.07 | 0.232 | 0.803 | 0.400 | 0.378 |
| 7.41 | 0.264 | 0.802 | 0.418 | 0.434 |
| 8.77 | 0.319 | 0.819 | 0.406 | 0.234 |

Hop 16 takes the ion from the site of atom 48 in cell [0 −1 0] to that of atom 31. At the highest image its neighbours are S at 2.03, Si at 2.38, Mn at 3.05, S at 3.11, S at 3.41, S at 3.47 Å.

| Path (Å) | x | y | z | Energy (eV) |
| --- | --- | --- | --- | --- |
| 0.00 | 0.793 | -0.171 | 0.924 | 0.154 |
| 1.16 | 0.741 | -0.187 | 0.937 | 0.253 |
| 2.33 | 0.719 | -0.185 | 0.927 | 0.407 |
| 3.50 | 0.675 | -0.191 | 0.917 | 0.106 |
| 4.69 | 0.608 | -0.149 | 0.935 | 0.268 |
| 5.88 | 0.562 | -0.080 | 0.909 | 0.738 |
| 6.48 | 0.559 | -0.044 | 0.904 | 0.610 |
| 7.09 | 0.571 | -0.010 | 0.896 | 0.388 |
| 7.71 | 0.573 | 0.019 | 0.889 | 0.320 |

Hop 17 takes the ion from the site of atom 40 in cell [0 0 0] to that of atom 39. At the highest image its neighbours are S at 2.03, Si at 2.38, S at 3.15, Mn at 3.19, S at 3.44, S at 3.46 Å. The tries that converged had saddles at 0.875 and 0.875 eV.

| Path (Å) | x | y | z | Energy (eV) |
| --- | --- | --- | --- | --- |
| 0.00 | 0.122 | 0.518 | 0.871 | 0.468 |
| 0.95 | 0.105 | 0.473 | 0.884 | 0.634 |
| 1.91 | 0.087 | 0.420 | 0.900 | 0.875 |
| 3.09 | 0.117 | 0.348 | 0.924 | 0.451 |
| 4.27 | 0.171 | 0.299 | 0.912 | 0.248 |
| 5.44 | 0.228 | 0.296 | 0.906 | 0.364 |
| 6.61 | 0.314 | 0.318 | 0.901 | 0.677 |
| 7.76 | 0.311 | 0.308 | 0.915 | 0.336 |
| 8.89 | 0.334 | 0.321 | 0.905 | 0.224 |

Hop 19 takes the ion from the site of atom 41 in cell [0 0 0] to that of atom 35. At the highest image its neighbours are Si at 2.00, Mn at 2.69, S at 3.39, Si at 3.51, S at 3.57, S at 3.63 Å. The tries that converged had saddles at 2.249 and 2.249 eV.

| Path (Å) | x | y | z | Energy (eV) |
| --- | --- | --- | --- | --- |
| 0.00 | 0.973 | 0.525 | 0.645 | 1.680 |
| 1.11 | 0.975 | 0.533 | 0.640 | 1.998 |
| 2.23 | 0.969 | 0.541 | 0.647 | 1.836 |
| 3.36 | 0.967 | 0.548 | 0.648 | 1.729 |
| 4.48 | 0.968 | 0.518 | 0.633 | 2.039 |
| 5.60 | 0.909 | 0.495 | 0.612 | 2.249 |
| 6.49 | 0.866 | 0.452 | 0.612 | 1.799 |
| 7.38 | 0.796 | 0.437 | 0.620 | 1.230 |
| 8.28 | 0.743 | 0.426 | 0.632 | 1.154 |

Hop 21 takes the ion from the site of atom 50 in cell [0 0 0] to that of atom 44. At the highest image its neighbours are Si at 2.02, Mn at 2.78, Si at 3.26, S at 3.36, Si at 3.40, S at 3.52 Å.

| Path (Å) | x | y | z | Energy (eV) |
| --- | --- | --- | --- | --- |
| 0.00 | 0.453 | 0.529 | 0.144 | 1.797 |
| 2.47 | 0.465 | 0.525 | 0.136 | 2.381 |
| 4.95 | 0.453 | 0.550 | 0.149 | 1.539 |
| 7.43 | 0.413 | 0.483 | 0.116 | 2.759 |
| 8.11 | 0.380 | 0.452 | 0.113 | 2.332 |
| 8.79 | 0.326 | 0.441 | 0.118 | 1.874 |
| 9.47 | 0.272 | 0.434 | 0.125 | 1.722 |
| 10.14 | 0.231 | 0.421 | 0.134 | 1.679 |
| 10.82 | 0.209 | 0.405 | 0.141 | 1.686 |

Hop 22 takes the ion from the site of atom 32 in cell [0 1 0] to that of atom 26. At the highest image its neighbours are Si at 2.00, Mn at 2.71, Si at 3.41, S at 3.45, S at 3.51, S at 3.57 Å.

| Path (Å) | x | y | z | Energy (eV) |
| --- | --- | --- | --- | --- |
| 0.00 | 0.455 | 1.035 | 0.648 | 1.740 |
| 1.65 | 0.466 | 1.031 | 0.642 | 2.390 |
| 3.31 | 0.458 | 1.041 | 0.647 | 2.071 |
| 4.97 | 0.398 | 0.998 | 0.612 | 2.496 |
| 5.63 | 0.370 | 0.965 | 0.611 | 2.266 |
| 6.29 | 0.332 | 0.944 | 0.617 | 1.681 |
| 6.96 | 0.288 | 0.936 | 0.622 | 1.370 |
| 7.62 | 0.249 | 0.929 | 0.626 | 1.266 |
| 8.29 | 0.222 | 0.915 | 0.635 | 1.272 |

Hop 23 takes the ion from the site of atom 48 in cell [−1 0 −1] to that of atom 47. At the highest image its neighbours are S at 2.12, Si at 2.19, Mn at 2.65, O at 3.11, S at 3.35, S at 3.59 Å. The tries that converged had saddles at 1.526 and 1.526 eV.

| Path (Å) | x | y | z | Energy (eV) |
| --- | --- | --- | --- | --- |
| 0.00 | -0.104 | 0.823 | -0.061 | 1.526 |
| 0.99 | -0.100 | 0.818 | -0.038 | 1.109 |
| 1.99 | -0.095 | 0.812 | -0.025 | 0.184 |
| 3.00 | -0.082 | 0.793 | -0.012 | 0.279 |
| 4.01 | -0.038 | 0.747 | 0.015 | 0.587 |
| 5.01 | -0.024 | 0.727 | 0.036 | 0.489 |
| 6.00 | -0.012 | 0.711 | 0.054 | 0.456 |
| 6.98 | 0.014 | 0.701 | 0.085 | 0.495 |
| 7.95 | 0.019 | 0.704 | 0.086 | 0.322 |

Hop 24 takes the ion from the site of atom 27 in cell [0 1 0] to that of atom 17. At the highest image its neighbours are Si at 2.14, Mn at 2.51, Mn at 2.52, S at 3.12, S at 3.26, S at 3.33 Å.

| Path (Å) | x | y | z | Energy (eV) |
| --- | --- | --- | --- | --- |
| 0.00 | 0.644 | 1.014 | 0.348 | 1.643 |
| 0.92 | 0.639 | 1.008 | 0.347 | 1.732 |
| 1.83 | 0.638 | 1.002 | 0.345 | 2.062 |
| 2.74 | 0.644 | 0.992 | 0.337 | 2.561 |
| 4.59 | 0.637 | 0.992 | 0.340 | 1.411 |
| 6.41 | 0.634 | 0.996 | 0.346 | 1.076 |
| 8.27 | 0.641 | 0.919 | 0.276 | 0.904 |
| 10.12 | 0.658 | 0.902 | 0.236 | 0.314 |
| 11.96 | 0.666 | 0.896 | 0.202 | 0.163 |

Hop 25 takes the ion from the site of atom 48 in cell [0 0 0] to that of atom 34. At the highest image its neighbours are S at 1.95, S at 3.24, Si at 3.32, Si at 3.70, S at 3.77, S at 3.81 Å.

| Path (Å) | x | y | z | Energy (eV) |
| --- | --- | --- | --- | --- |
| 0.00 | 0.828 | 0.813 | 0.932 | 1.905 |
| 1.24 | 0.811 | 0.818 | 0.935 | 2.131 |
| 2.49 | 0.804 | 0.840 | 0.867 | 3.356 |
| 4.79 | 0.794 | 0.893 | 0.758 | 1.228 |
| 7.09 | 0.776 | 0.887 | 0.744 | 0.614 |
| 9.39 | 0.766 | 0.881 | 0.724 | 0.295 |
| 11.70 | 0.804 | 0.915 | 0.657 | 0.688 |
| 14.03 | 0.804 | 0.903 | 0.636 | 0.746 |
| 16.37 | 0.770 | 0.880 | 0.671 | 0.318 |

Hop 26 takes the ion from the site of atom 52 in cell [0 0 0] to that of atom 46. At the highest image its neighbours are S at 2.06, S at 2.09, Mn at 3.04, Si at 3.10, Si at 3.21, S at 3.25 Å.

| Path (Å) | x | y | z | Energy (eV) |
| --- | --- | --- | --- | --- |
| 0.00 | 0.801 | 0.367 | 0.165 | 0.281 |
| 1.76 | 0.791 | 0.373 | 0.180 | 0.542 |
| 3.50 | 0.787 | 0.369 | 0.261 | 1.436 |
| 5.27 | 0.767 | 0.375 | 0.278 | 1.753 |
| 6.98 | 0.749 | 0.367 | 0.288 | 1.644 |
| 8.61 | 0.672 | 0.373 | 0.363 | 1.549 |
| 10.26 | 0.657 | 0.367 | 0.382 | 1.298 |
| 11.88 | 0.632 | 0.329 | 0.421 | 2.197 |
| 13.21 | 0.630 | 0.334 | 0.430 | 2.118 |

Hop 28 takes the ion from the site of atom 43 in cell [1 0 0] to that of atom 41. At the highest image its neighbours are Si at 2.17, Si at 2.19, Mn at 2.55, O at 2.94, S at 3.36, S at 3.43 Å. The tries that converged had saddles at 1.913, 1.915 and 1.919 eV.

| Path (Å) | x | y | z | Energy (eV) |
| --- | --- | --- | --- | --- |
| 0.00 | 1.269 | 0.356 | 0.670 | 1.155 |
| 0.97 | 1.209 | 0.367 | 0.684 | 1.243 |
| 1.95 | 1.130 | 0.389 | 0.695 | 1.399 |
| 2.95 | 1.096 | 0.403 | 0.700 | 1.123 |
| 3.96 | 1.096 | 0.421 | 0.688 | 1.054 |
| 4.99 | 1.059 | 0.474 | 0.662 | 1.098 |
| 6.03 | 1.026 | 0.503 | 0.648 | 1.349 |
| 7.08 | 1.005 | 0.523 | 0.641 | 1.913 |
| 7.98 | 0.985 | 0.535 | 0.636 | 1.887 |

Hop 29 takes the ion from the site of atom 25 in cell [0 0 0] to that of atom 21. At the highest image its neighbours are S at 1.94, S at 3.30, S at 3.54, Si at 3.65, S at 3.70, O at 3.84 Å.

| Path (Å) | x | y | z | Energy (eV) |
| --- | --- | --- | --- | --- |
| 0.00 | 0.282 | 0.855 | 0.156 | 0.479 |
| 1.88 | 0.263 | 0.846 | 0.147 | 0.656 |
| 3.75 | 0.294 | 0.862 | 0.128 | 0.993 |
| 5.62 | 0.307 | 0.873 | 0.176 | 0.651 |
| 7.49 | 0.284 | 0.865 | 0.232 | 0.841 |
| 9.35 | 0.282 | 0.863 | 0.249 | 1.475 |
| 11.21 | 0.306 | 0.788 | 0.347 | 3.557 |
| 12.75 | 0.324 | 0.784 | 0.430 | 2.364 |
| 14.30 | 0.357 | 0.795 | 0.421 | 2.051 |

Hop 30 takes the ion from the site of atom 44 in cell [0 0 0] to that of atom 36. At the highest image its neighbours are Si at 2.01, Si at 3.02, S at 3.31, S at 3.32, O at 3.48, S at 3.49 Å.

| Path (Å) | x | y | z | Energy (eV) |
| --- | --- | --- | --- | --- |
| 0.00 | 0.165 | 0.387 | 0.160 | 0.455 |
| 0.83 | 0.161 | 0.391 | 0.166 | 0.473 |
| 1.65 | 0.159 | 0.397 | 0.165 | 0.809 |
| 2.47 | 0.143 | 0.404 | 0.169 | 2.011 |
| 3.28 | 0.098 | 0.435 | 0.189 | 3.179 |
| 4.31 | 0.076 | 0.490 | 0.232 | 2.597 |
| 5.35 | 0.084 | 0.496 | 0.285 | 2.496 |
| 6.39 | 0.101 | 0.495 | 0.323 | 1.946 |
| 7.44 | 0.115 | 0.501 | 0.338 | 1.797 |

Hop 32 takes the ion from the site of atom 34 in cell [0 −1 0] to that of atom 32. At the highest image its neighbours are Si at 2.18, Si at 2.20, Mn at 2.57, O at 2.91, S at 3.39, S at 3.44 Å. The tries that converged had saddles at 1.908, 1.902 and 1.924 eV.

| Path (Å) | x | y | z | Energy (eV) |
| --- | --- | --- | --- | --- |
| 0.00 | 0.760 | -0.131 | 0.684 | 1.274 |
| 0.88 | 0.708 | -0.129 | 0.696 | 1.309 |
| 1.77 | 0.635 | -0.113 | 0.704 | 1.384 |
| 2.67 | 0.590 | -0.095 | 0.707 | 1.137 |
| 3.57 | 0.592 | -0.080 | 0.697 | 1.002 |
| 4.49 | 0.558 | -0.034 | 0.673 | 1.023 |
| 5.40 | 0.528 | -0.005 | 0.661 | 1.190 |
| 6.30 | 0.499 | 0.018 | 0.648 | 1.902 |
| 7.37 | 0.463 | 0.036 | 0.642 | 1.902 |

Hop 33 takes the ion from the site of atom 52 in cell [0 0 0] to that of atom 50. At the highest image its neighbours are Si at 2.19, Si at 2.22, Mn at 2.77, Mn at 2.95, O at 3.00, S at 3.36 Å.

| Path (Å) | x | y | z | Energy (eV) |
| --- | --- | --- | --- | --- |
| 0.00 | 0.789 | 0.376 | 0.164 | 1.687 |
| 0.89 | 0.759 | 0.382 | 0.153 | 1.754 |
| 1.77 | 0.703 | 0.398 | 0.148 | 1.870 |
| 2.64 | 0.618 | 0.420 | 0.158 | 1.955 |
| 3.51 | 0.555 | 0.440 | 0.171 | 1.765 |
| 4.38 | 0.519 | 0.468 | 0.164 | 1.711 |
| 5.24 | 0.514 | 0.470 | 0.157 | 2.186 |
| 5.96 | 0.483 | 0.501 | 0.145 | 2.151 |
| 6.68 | 0.460 | 0.520 | 0.145 | 2.118 |

Hop 34 takes the ion from the site of atom 25 in cell [1 −1 0] to that of atom 23. At the highest image its neighbours are Si at 2.15, Si at 2.20, Mn at 2.56, O at 3.01, S at 3.38, S at 3.38 Å. The tries that converged had saddles at 2.053, 2.051 and 2.052 eV.

| Path (Å) | x | y | z | Energy (eV) |
| --- | --- | --- | --- | --- |
| 0.00 | 1.268 | -0.149 | 0.169 | 1.279 |
| 1.22 | 1.206 | -0.133 | 0.182 | 1.325 |
| 2.45 | 1.103 | -0.100 | 0.195 | 1.359 |
| 3.67 | 1.096 | -0.098 | 0.201 | 1.155 |
| 4.89 | 1.098 | -0.099 | 0.196 | 1.076 |
| 6.13 | 1.071 | -0.066 | 0.170 | 1.026 |
| 7.37 | 1.032 | -0.024 | 0.152 | 1.165 |
| 8.62 | 0.995 | 0.008 | 0.137 | 1.948 |
| 9.89 | 0.978 | 0.028 | 0.138 | 2.051 |

Hop 35 takes the ion from the site of atom 39 in cell [0 0 −1] to that of atom 38. At the highest image its neighbours are S at 2.11, Si at 2.19, Mn at 2.65, O at 3.11, S at 3.36, S at 3.56 Å. The tries that converged had saddles at 1.647, 1.645 and 1.710 eV.

| Path (Å) | x | y | z | Energy (eV) |
| --- | --- | --- | --- | --- |
| 0.00 | 0.418 | 0.323 | -0.076 | 1.645 |
| 0.92 | 0.419 | 0.319 | -0.055 | 1.314 |
| 1.84 | 0.424 | 0.315 | -0.040 | 0.379 |
| 2.78 | 0.427 | 0.311 | -0.033 | 0.247 |
| 3.72 | 0.438 | 0.303 | -0.027 | 0.474 |
| 4.66 | 0.481 | 0.265 | -0.003 | 0.855 |
| 5.58 | 0.512 | 0.233 | 0.031 | 0.756 |
| 6.50 | 0.538 | 0.214 | 0.073 | 0.558 |
| 7.42 | 0.557 | 0.205 | 0.090 | 0.469 |

Hop 38 takes the ion from the site of atom 35 in cell [0 0 0] to that of atom 30. At the highest image its neighbours are S at 2.08, Si at 2.17, O at 3.10, S at 3.17, Si at 3.20, S at 3.43 Å.

| Path (Å) | x | y | z | Energy (eV) |
| --- | --- | --- | --- | --- |
| 0.00 | 0.699 | 0.417 | 0.637 | 0.228 |
| 0.71 | 0.714 | 0.415 | 0.625 | 0.277 |
| 1.43 | 0.739 | 0.416 | 0.605 | 0.556 |
| 2.14 | 0.768 | 0.415 | 0.569 | 1.802 |
| 2.86 | 0.773 | 0.408 | 0.527 | 2.477 |
| 3.33 | 0.775 | 0.409 | 0.514 | 2.156 |
| 3.80 | 0.780 | 0.409 | 0.505 | 1.803 |
| 4.28 | 0.786 | 0.410 | 0.501 | 1.682 |
| 4.76 | 0.797 | 0.403 | 0.495 | 1.679 |

Hop 39 takes the ion from the site of atom 21 in cell [0 0 0] to that of atom 20. At the highest image its neighbours are S at 2.12, Si at 2.19, Mn at 2.68, O at 3.09, S at 3.38, S at 3.59 Å. The tries that converged had saddles at 1.488, 1.605 and 1.603 eV.

| Path (Å) | x | y | z | Energy (eV) |
| --- | --- | --- | --- | --- |
| 0.00 | 0.415 | 0.820 | 0.429 | 1.488 |
| 1.05 | 0.410 | 0.816 | 0.440 | 1.256 |
| 2.08 | 0.418 | 0.815 | 0.458 | 0.903 |
| 3.12 | 0.428 | 0.812 | 0.466 | 0.188 |
| 4.18 | 0.448 | 0.794 | 0.480 | 0.494 |
| 5.22 | 0.496 | 0.749 | 0.509 | 0.688 |
| 6.26 | 0.518 | 0.725 | 0.538 | 0.625 |
| 7.31 | 0.544 | 0.711 | 0.581 | 0.682 |
| 8.37 | 0.548 | 0.714 | 0.581 | 0.479 |

Hop 41 takes the ion from the site of atom 44 in cell [0 0 1] to that of atom 39. At the highest image its neighbours are Si at 2.13, S at 2.16, Si at 2.66, O at 3.16, S at 3.30, S at 3.30 Å.

| Path (Å) | x | y | z | Energy (eV) |
| --- | --- | --- | --- | --- |
| 0.00 | 0.201 | 0.388 | 1.139 | 0.468 |
| 0.54 | 0.203 | 0.385 | 1.137 | 0.462 |
| 1.06 | 0.209 | 0.388 | 1.130 | 0.521 |
| 1.58 | 0.217 | 0.396 | 1.121 | 0.856 |
| 2.11 | 0.222 | 0.404 | 1.107 | 1.669 |
| 2.63 | 0.223 | 0.415 | 1.076 | 2.485 |
| 3.67 | 0.223 | 0.422 | 1.054 | 2.067 |
| 4.72 | 0.187 | 0.363 | 1.036 | 1.984 |
| 5.76 | 0.230 | 0.323 | 0.996 | 1.795 |

Hop 43 takes the ion from the site of atom 32 in cell [0 0 0] to that of atom 18. At the highest image its neighbours are Si at 2.05, Mn at 2.49, Mn at 2.63, S at 3.31, S at 3.46, S at 3.57 Å. The tries that converged had saddles at 1.457 and 1.455 eV.

| Path (Å) | x | y | z | Energy (eV) |
| --- | --- | --- | --- | --- |
| 0.00 | 0.418 | 0.061 | 0.683 | 0.129 |
| 1.22 | 0.383 | 0.061 | 0.727 | 0.461 |
| 2.44 | 0.325 | 0.057 | 0.765 | 1.198 |
| 3.69 | 0.254 | 0.029 | 0.827 | 1.060 |
| 4.95 | 0.238 | 0.028 | 0.832 | 1.006 |
| 6.20 | 0.206 | 0.032 | 0.849 | 1.455 |
| 6.81 | 0.195 | 0.034 | 0.856 | 1.368 |
| 7.42 | 0.189 | 0.037 | 0.859 | 1.290 |
| 8.03 | 0.186 | 0.040 | 0.860 | 1.276 |

Hop 44 takes the ion from the site of atom 27 in cell [0 0 0] to that of atom 23. At the highest image its neighbours are Si at 2.06, Mn at 2.51, Mn at 2.55, S at 3.33, S at 3.49, S at 3.51 Å. The tries that converged had saddles at 1.584 and 1.584 eV.

| Path (Å) | x | y | z | Energy (eV) |
| --- | --- | --- | --- | --- |
| 0.00 | 0.715 | 0.053 | 0.361 | 1.282 |
| 0.96 | 0.706 | 0.047 | 0.361 | 1.274 |
| 1.91 | 0.713 | 0.044 | 0.358 | 1.389 |
| 2.85 | 0.728 | 0.041 | 0.349 | 1.584 |
| 5.00 | 0.745 | 0.034 | 0.334 | 0.854 |
| 7.16 | 0.743 | 0.031 | 0.336 | 1.167 |
| 9.33 | 0.774 | 0.036 | 0.327 | 1.107 |
| 11.48 | 0.894 | 0.057 | 0.226 | 0.344 |
| 13.61 | 0.948 | 0.057 | 0.171 | 0.166 |

Hop 47 takes the ion from the site of atom 50 in cell [0 0 0] to that of atom 36. At the highest image its neighbours are Si at 2.05, Mn at 2.49, Mn at 2.60, S at 3.32, S at 3.56, S at 3.75 Å. The tries that converged had saddles at 1.829, 1.801 and 1.825 eV.

| Path (Å) | x | y | z | Energy (eV) |
| --- | --- | --- | --- | --- |
| 0.00 | 0.420 | 0.561 | 0.172 | 0.455 |
| 1.17 | 0.387 | 0.564 | 0.210 | 0.521 |
| 2.33 | 0.343 | 0.548 | 0.275 | 1.283 |
| 3.49 | 0.263 | 0.533 | 0.321 | 1.513 |
| 4.66 | 0.242 | 0.527 | 0.329 | 1.444 |
| 5.82 | 0.208 | 0.532 | 0.349 | 1.801 |
| 6.39 | 0.196 | 0.534 | 0.355 | 1.741 |
| 6.96 | 0.187 | 0.537 | 0.359 | 1.688 |
| 7.54 | 0.179 | 0.538 | 0.360 | 1.689 |

Hop 49 takes the ion from the site of atom 51 in cell [0 0 0] to that of atom 37. At the highest image its neighbours are S at 1.98, Mn at 3.14, O at 3.28, Si at 3.30, S at 3.57, S at 3.59 Å. The tries that converged had saddles at 3.667 and 3.669 eV.

| Path (Å) | x | y | z | Energy (eV) |
| --- | --- | --- | --- | --- |
| 0.00 | 0.359 | 0.780 | 0.872 | 0.154 |
| 1.09 | 0.333 | 0.760 | 0.867 | 0.331 |
| 2.18 | 0.307 | 0.725 | 0.860 | 1.095 |
| 3.26 | 0.284 | 0.655 | 0.877 | 2.340 |
| 4.33 | 0.284 | 0.631 | 0.881 | 2.577 |
| 5.39 | 0.282 | 0.607 | 0.879 | 3.667 |
| 6.10 | 0.299 | 0.557 | 0.886 | 3.035 |
| 6.79 | 0.313 | 0.505 | 0.890 | 1.596 |
| 7.47 | 0.321 | 0.485 | 0.881 | 1.536 |

A hop's forward barrier is its saddle less its start, and its backward one the saddle less its end. The last column is the furthest that any other atom ends from where it began, which is large when the hop rearranges its surroundings.

| Hop | Length (Å) | Start (eV) | Saddle (eV) | End (eV) | Forward (eV) | Back (eV) | Steps | Others move (Å) |
| --- | --- | --- | --- | --- | --- | --- | --- | --- |
| 1 | 2.06 | did not converge |  |  |  |  |  |  |
| 2 | 2.06 | 0.225 | 0.938 | 0.284 | 0.713 | 0.654 | 122 | 1.23 |
| 3 | 2.06 | did not converge |  |  |  |  |  |  |
| 4 | 2.07 | 0.379 | 0.917 | 0.477 | 0.538 | 0.440 | 164 | 1.32 |
| 5 | 2.07 | 0.282 | 0.548 | 0.390 | 0.265 | 0.158 | 240 | 0.41 |
| 6 | 2.08 | 0.378 | 0.425 | 0.233 | 0.047 | 0.192 | 244 | 0.45 |
| 7 | 2.08 | did not converge |  |  |  |  |  |  |
| 8 | 2.08 | did not converge |  |  |  |  |  |  |
| 9 | 3.26 | 1.795 | 1.795 | 0.224 | 0.000 | 1.571 | 325 | 1.57 |
| 10 | 3.27 | did not converge |  |  |  |  |  |  |
| 11 | 3.27 | did not converge |  |  |  |  |  |  |
| 12 | 3.27 | 1.515 | 1.515 | 0.358 | 0.000 | 1.157 | 371 | 1.47 |
| 13 | 3.28 | did not converge |  |  |  |  |  |  |
| 14 | 3.28 | 0.136 | 1.528 | 1.528 | 1.393 | 0.000 | 299 | 1.47 |
| 15 | 3.29 | 0.476 | 0.941 | 0.234 | 0.466 | 0.708 | 251 | 1.49 |
| 16 | 3.29 | 0.154 | 0.738 | 0.320 | 0.584 | 0.419 | 171 | 1.60 |
| 17 | 3.32 | 0.468 | 0.875 | 0.224 | 0.406 | 0.651 | 240 | 1.60 |
| 18 | 3.34 | did not converge |  |  |  |  |  |  |
| 19 | 3.35 | 1.680 | 2.249 | 1.154 | 0.569 | 1.094 | 258 | 1.70 |
| 20 | 3.37 | did not converge |  |  |  |  |  |  |
| 21 | 3.37 | 1.797 | 2.759 | 1.686 | 0.962 | 1.073 | 193 | 1.44 |
| 22 | 3.37 | 1.740 | 2.496 | 1.272 | 0.756 | 1.224 | 260 | 1.67 |
| 23 | 3.38 | 1.526 | 1.526 | 0.322 | 0.000 | 1.204 | 158 | 1.40 |
| 24 | 3.39 | 1.643 | 2.561 | 0.163 | 0.917 | 2.398 | 310 | 1.41 |
| 25 | 3.41 | 1.905 | 3.356 | 0.318 | 1.451 | 3.038 | 302 | 1.51 |
| 26 | 3.41 | 0.281 | 2.197 | 2.118 | 1.916 | 0.079 | 367 | 0.97 |
| 27 | 3.42 | did not converge |  |  |  |  |  |  |
| 28 | 3.42 | 1.155 | 1.913 | 1.887 | 0.758 | 0.026 | 190 | 1.55 |
| 29 | 3.42 | 0.479 | 3.557 | 2.051 | 3.078 | 1.506 | 335 | 2.04 |
| 30 | 3.42 | 0.455 | 3.179 | 1.797 | 2.724 | 1.381 | 253 | 1.38 |
| 31 | 3.42 | did not converge |  |  |  |  |  |  |
| 32 | 3.43 | 1.274 | 1.902 | 1.902 | 0.628 | 0.001 | 139 | 1.37 |
| 33 | 3.43 | 1.687 | 2.186 | 2.118 | 0.500 | 0.069 | 233 | 0.95 |
| 34 | 3.44 | 1.279 | 2.051 | 2.051 | 0.773 | 0.000 | 204 | 1.85 |
| 35 | 3.44 | 1.645 | 1.645 | 0.469 | 0.000 | 1.177 | 163 | 0.99 |
| 36 | 3.45 | did not converge |  |  |  |  |  |  |
| 37 | 3.45 | did not converge |  |  |  |  |  |  |
| 38 | 3.45 | 0.228 | 2.477 | 1.679 | 2.249 | 0.798 | 119 | 1.03 |
| 39 | 3.45 | 1.488 | 1.488 | 0.479 | 0.000 | 1.010 | 175 | 1.37 |
| 40 | 3.46 | did not converge |  |  |  |  |  |  |
| 41 | 3.47 | 0.468 | 2.485 | 1.795 | 2.017 | 0.690 | 140 | 0.84 |
| 42 | 3.47 | did not converge |  |  |  |  |  |  |
| 43 | 3.47 | 0.129 | 1.455 | 1.276 | 1.326 | 0.179 | 188 | 1.63 |
| 44 | 3.47 | 1.282 | 1.584 | 0.166 | 0.301 | 1.417 | 357 | 1.60 |
| 45 | 3.49 | did not converge |  |  |  |  |  |  |
| 46 | 3.49 | did not converge |  |  |  |  |  |  |
| 47 | 3.50 | 0.455 | 1.801 | 1.689 | 1.346 | 0.113 | 253 | 1.20 |
| 48 | 3.50 | did not converge |  |  |  |  |  |  |
| 49 | 3.51 | 0.154 | 3.667 | 1.536 | 3.513 | 2.131 | 121 | 0.84 |
| 50 | 3.54 | did not converge |  |  |  |  |  |  |

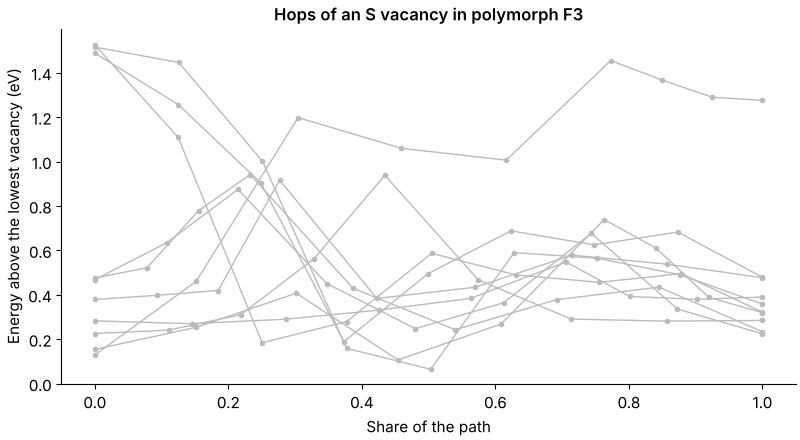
The energy along the ten lowest hops of an S vacancy in polymorph F3, with a point for each image of the band. Those whose ends merged are left out.

The ends also give a vacancy's energy on each kind of site. Where the lowest and highest differ, the vacancy can relax in more than one way.

| Atoms | Lowest end (eV) | Highest end (eV) |
| --- | --- | --- |
| 18 | 0.129 | 0.136 |
| 31 | 0.154 | 0.154 |
| 37 | 0.154 | 0.154 |
| 27 | 0.163 | 0.166 |
| 30 | 0.224 | 0.228 |
| 40 | 0.224 | 0.224 |
| 22 | 0.233 | 0.234 |
| 46 | 0.281 | 0.284 |
| 48 | 0.318 | 0.322 |
| 45 | 0.358 | 0.358 |
| 19 | 0.378 | 0.379 |
| 49 | 0.390 | 0.390 |
| 36 | 0.455 | 0.455 |
| 39 | 0.468 | 0.469 |
| 21 | 0.476 | 0.479 |
| 41 | 1.154 | 1.155 |
| 32 | 1.272 | 1.276 |
| 23 | 1.279 | 1.282 |
| 20 | 1.488 | 1.488 |
| 42 | 1.515 | 1.515 |
| 47 | 1.526 | 1.526 |
| 51 | 1.528 | 1.536 |
| 17 | 1.643 | 1.643 |
| 38 | 1.645 | 1.645 |
| 35 | 1.679 | 1.680 |
| 50 | 1.686 | 1.689 |
| 26 | 1.740 | 1.740 |
| 44 | 1.795 | 1.797 |
| 29 | 1.795 | 1.795 |
| 43 | 1.887 | 1.887 |
| 34 | 1.902 | 1.905 |
| 25 | 2.051 | 2.051 |
| 52 | 2.118 | 2.118 |

An easy hop may only rattle a vacancy between two sites. So the hops and their copies under the symmetry were added in order of their saddles, until they joined a site to its own image in another cell. That saddle, measured from the lowest vacancy, is the barrier to crossing the crystal.

The bands that converged don't join the S sites into any path across the crystal. Of the 50, 19 did not converge, so such a path may exist.

With no vacancies put in, no diffusion of S through the framework was resolved in 40 ps at up to 1350 K.

In the bands of O the potential warned, for 57% of the configurations, that its answers are less reliable.

In the bands of S the potential warned, for 49% of the configurations, that its answers are less reliable.

